# Simulated properties of Li4Fe2SnBr14, polymorph S27

The nominal charges in Li4Fe2SnBr14 are Li +1, Fe +3, Sn +4 and Br -1. A structure search gave the polymorphs and their orderings their names. “The learned potential” is the interatomic potential of that search. Our DFT code, like VASP, is a plane-wave DFT code. r²SCAN+EpsX is a hybrid whose share of exact exchange is set by the crystal's calculated ε∞. These logs supplement a report on the compound, whose other calculations supply the inputs that aren't derived here.

S27, an ordered state, as relaxed in r²SCAN+rVV10 with no U, in fractional coordinates:
P-1; a 6.513, b 13.211, c 13.735, α 71.3, β 76.3, γ 80.3
Li 2i 0.742 0.250 0.853
Li 2i 0.596 0.250 0.147
Li 2i 0.311 0.250 0.713
Li 2i 0.025 0.250 0.287
Fe 2i 0.459 0.250 0.419
Fe 2i 0.878 0.249 0.582
Sn 2i 0.169 0.250 0.000
Br 2i 0.052 0.372 0.825
Br 2i 0.657 0.628 0.739
Br 2i 0.187 0.365 0.532
Br 2i 0.867 0.128 0.035
Br 2i 0.087 0.630 0.894
Br 2i 0.638 0.370 0.671
Br 2i 0.576 0.872 0.106
Br 2i 0.287 0.128 0.175
Br 2i 0.415 0.867 0.402
Br 2i 0.249 0.634 0.597
Br 2i 0.852 0.865 0.532
Br 2i 0.995 0.128 0.740
Br 2i 0.302 0.872 0.670
Br 2i 0.471 0.371 0.965
Li has 6 Br at 2.67–2.73 Å; Fe has 6 Br at 2.45–2.69 Å; Sn has 6 Br at 2.61–2.63 Å.
By those neighbours, the Li polyhedra share edges with one another and form chains; the Fe polyhedra share edges with one another and form chains; no two Sn share an anion. All the bonds between cations and anions together form sheets.

A calculation below may use another cell or other axes, or relax the structure again.

## Magnetism of Li4Fe2SnBr14, polymorph S27

These runs look for the magnetic ground state. They fix a Hubbard U, try several fillings of the open shells, and go on to compare spin orders where there are any to compare.

Starting structure, polymorph S27, as r²SCAN+rVV10 relaxed it
atoms  volume (Å³ an atom)
42     25.772

Our DFT code, linear response in r²SCAN+U, polymorph S27, in a first state, with U in = Fe 4.0 eV, cell repeated 1×1×1
Crystal: 42 atoms, lattice volume = 1082.416 Å³
Fe (atom 8 and its equivalents): n₀ = 5.9428, χ₀ = -0.3023 eV⁻¹, χ = -0.1356 eV⁻¹, U = 4.065 eV
Fe (atom 9 and its equivalents): n₀ = 5.9444, χ₀ = -0.3026 eV⁻¹, χ = -0.1356 eV⁻¹, U = 4.068 eV

Our DFT code, linear response in r²SCAN+U, polymorph S27, in the lowest state of the search below, with U in = Fe 4.07 eV, cell repeated 1×1×1
Crystal: 42 atoms, lattice volume = 1082.416 Å³
Fe (atom 8 and its equivalents): n₀ = 5.9412, χ₀ = -0.3010 eV⁻¹, χ = -0.1355 eV⁻¹, U = 4.061 eV
Fe (atom 9 and its equivalents): n₀ = 5.9428, χ₀ = -0.3014 eV⁻¹, χ = -0.1355 eV⁻¹, U = 4.064 eV
Fe (atom 10 and its equivalents): n₀ = 5.9428, χ₀ = -0.3014 eV⁻¹, χ = -0.1354 eV⁻¹, U = 4.065 eV
Fe (atom 11 and its equivalents): n₀ = 5.9412, χ₀ = -0.3010 eV⁻¹, χ = -0.1354 eV⁻¹, U = 4.061 eV

U by element, polymorph S27. The U used comes from the state before the last search, as the mean over that element's sites, and the last column is how far it moves when recalculated in that search's lowest state
element  U used (eV)  from             change (eV)
Fe       4.07         linear response  -0.01

Occupation-matrix control in r²SCAN+U, polymorph S27, Fe with 5 electrons: 5 of 5 starts converged (the shell has 1 high-spin filling), and the lowest 5 are listed
start                        above lowest (eV an ion)  gap (eV)  moments (μB)
↑ z2 xz yz x2-y2 xy, ↓ none  0.0000                    1.80      Fe |m| 4.01 to 4.01 Br |m| 0.00 to 0.17
↑ z2 xz yz xy, ↓ xz          0.5772                    0.04      Fe |m| 3.41 to 3.42 Br |m| 0.01 to 0.14
↑ z2 xz yz xy, ↓ xy          0.5917                    0.06      Fe |m| 3.41 to 3.41 Br |m| 0.01 to 0.13
↑ xz yz xy, ↓ yz xy          1.8558                    0.48      Fe |m| 1.80 to 1.81 Br |m| 0.00 to 0.19
↑ xz yz xy, ↓ xz xy          2.0114                    0.75      Fe |m| 0.87 to 0.90

Our DFT code, U-ramping in r²SCAN+U, polymorph S27 (some columns)
ramp step   1: up U = 0.0000 eV  F+E_penalty+E_count = -109908.51602040 eV  (n_scf = 24, accepted)
ramp step   2: up U = 0.2500 eV  F+E_penalty+E_count = -109908.12790792 eV  (n_scf = 12, accepted)
ramp step   3: up U = 0.5000 eV  F+E_penalty+E_count = -109907.74427999 eV  (n_scf = 12, accepted)
ramp step   4: up U = 1.0000 eV  F+E_penalty+E_count = -109906.99050261 eV  (n_scf = 13, accepted)
ramp step   5: up U = 1.5000 eV  F+E_penalty+E_count = -109906.25458955 eV  (n_scf = 13, accepted)
ramp step   6: up U = 2.2500 eV  F+E_penalty+E_count = -109905.18339364 eV  (n_scf = 13, accepted)
ramp step   7: up U = 3.0000 eV  F+E_penalty+E_count = -109904.14942370 eV  (n_scf = 13, accepted)
ramp step   8: up U = 3.7500 eV  F+E_penalty+E_count = -109903.14967077 eV  (n_scf = 15, accepted)
ramp step   9: up U = 4.0700 eV  F+E_penalty+E_count = -109902.73268830 eV  (n_scf = 13, accepted)

The routes to the ground state at that U, polymorph S27. Each is named for its start, which the run is free to leave. The fillings tried have the nominal charge's count of electrons, or one within an electron of it. Where none of them beat the state that the search began with, an element's lowest filling is that state's
route                          E (eV)         gap (eV)  moments (μB)
lowest of all                  -109902.74554  1.9       Fe -4.01,-4.01,+4.01,+4.01 Br |m| 0.00 to 0.17
each element's lowest filling  -109902.73268  1.806     Fe +4.01,+4.01,+4.01,+4.01 Br |m| 0.00 to 0.17
Our code's search              -109902.74554  1.9       Fe -4.01,-4.01,+4.01,+4.01 Br |m| 0.00 to 0.17
U-ramping                      -109902.73269  1.807     Fe +4.01,+4.01,+4.01,+4.01 Br |m| 0.00 to 0.17

The state that goes on, after relaxation of the cell and atoms in r²SCAN+U+D4, polymorph S27
state      atoms  volume (Å³ an atom)  space group  E (eV)         gap (eV)  moments (μB)
filling 1  42     26.393               P-1          -109906.42715  1.761     Fe +4.02,+4.02,+4.02,+4.02 Br |m| 0.00 to 0.17

The primitive cell to which the supercells and wavevectors below refer, and its spins, polymorph S27
a =   6.5523   0.0021  -0.0024  (Å; length 6.552)
b =   2.2443  13.1779  -0.0388  (Å; length 13.368)
c =   3.2686   3.9355  12.8263  (Å; length 13.809)
element  fractional position   moment (μB)
Fe       0.4573 0.2504 0.4222  +4.02
Fe       0.8804 0.2496 0.5771  +4.02
Fe       0.1202 0.7508 0.4228  +4.02
Fe       0.5434 0.7500 0.5776  +4.02

Collinear spin orders in r²SCAN+U, polymorph S27: the lowest 14 of 32, each against parallel spins in its own supercell (rows of the matrix on the primitive cell)
supercell    spins     above parallel (meV a primitive cell)  gap (eV)
100/010/002  uudddduu  -7.583                                 1.83
100/010/001  uudd      -7.407                                 1.84
100/011/002  uudddduu  -3.953                                 1.80
100/011/002  uuuudddd  -3.840                                 1.77
100/020/001  uudddduu  -3.772                                 1.81
100/020/001  uuuudddd  -3.672                                 1.78
110/020/001  uudddduu  -2.057                                 1.85
200/010/001  ududdudu  -1.454                                 1.85
110/020/001  ududdudu  -1.354                                 1.85
200/010/001  uududdud  -0.489                                 1.84
200/010/001  uuuudddd  -0.420                                 1.87
110/020/001  uuuddddu  -0.280                                 1.85
200/010/001  uudddduu  -0.211                                 1.83
110/020/001  uududdud  -0.206                                 1.83

The order that is called the lowest from here on, polymorph S27
uudddduu in 100/010/002

Heisenberg fit, E = −Σ J s·s′ over pairs of unit spins within 12.0 Å, polymorph S27: 32 orders, rms energy 4.894 meV, rms miss of an order that is left out 0.462 meV
pair   distance (Å)  pairs a cell  J (meV)         error (meV)
Fe–Fe  3.88–3.88     4             1.528           0.070
Fe–Fe  6.31–6.31     1             -0.107          0.059
Fe–Fe  6.55–6.55     4             -0.308          0.014
Fe–Fe  6.68–6.69     3             -0.068          0.029
Fe–Fe  7.33–7.38     4             -0.290          0.039
Fe–Fe  7.44–7.44     1             -0.158          0.059
Fe–Fe  7.68–7.78     2             -0.591          0.049
Fe–Fe  8.57–8.64     3             -0.118          0.067
Fe–Fe  9.06–9.14     2             -0.176          0.029
Fe–Fe  9.88–9.95     2             -0.001          0.028
Fe–Fe  10.04–10.09   6             not determined
Fe–Fe  10.79–10.79   1             not determined
Fe–Fe  11.34–11.38   3             -0.014          0.028
Fe–Fe  11.50–11.50   1             not determined
Fe–Fe  11.78–11.87   6             -0.011          0.032

Our DFT code, HSE06, polymorph S27, the lowest order, run in supercell 100/010/002
Crystal: 84 atoms, lattice volume = 2217.025 Å³
Magnetization: 0.0000 μB (312.0000 up, 312.0000 down)
Absolute magnetization: 40.3190 μB (∫|ρ↑−ρ↓|, with the PAW one-centre terms)
E sigma→0 (E₀):  -219273.702352 eV

Our DFT code, HSE06, polymorph S27, a rival (uudd in 100/010/001), run in supercell 100/010/002
Crystal: 84 atoms, lattice volume = 2217.025 Å³
Magnetization: 0.0000 μB (312.0000 up, 312.0000 down)
Absolute magnetization: 40.3250 μB (∫|ρ↑−ρ↓|, with the PAW one-centre terms)
E sigma→0 (E₀):  -219273.702034 eV

Classical Monte Carlo on the fitted couplings, without anisotropy, polymorph S27. Those that aren't determined keep the damped fit's own values. The order parameter m is the root of the spins' share in their strongest wavevector, and the other columns are the largest cell's. χ is from the net moment's mean square with nothing subtracted, so in a cell with a net moment it grows with the cell
T (K)  m, 512 spins  m, 1440 spins  m, 4096 spins  C (k_B a spin)  χ (μB/T a spin)  net moment / saturation  wavevector
1.83   0.819         0.701          0.767          1.21            0.186            0.004                    0 0 0
2.27   0.698         0.762          0.735          1.03            0.184            0.005                    0 0 0
3.01   0.715         0.645          0.635          1.05            0.164            0.005                    0 0 0.125
3.99   0.660         0.620          0.586          1.12            0.177            0.006                    0 0 0
5      0.586         0.545          0.481          1.26            0.209            0.008                    0 0 0
6.55   0.556         0.467          0.398          1.47            0.213            0.009                    0 0 0.125
8.7    0.441         0.321          0.245          1.60            0.216            0.010                    0 0 0.125
10.8   0.268         0.183          0.118          0.99            0.227            0.012                    0 0 0.125
14.3   0.198         0.127          0.083          0.62            0.225            0.013                    0 0 0.25
18.9   0.177         0.112          0.070          0.36            0.165            0.013                    0 0 0.25

Peaks in that Monte Carlo, polymorph S27
spins  peak of m's variance (K)  maximum of smoothed C (K)  its height (k_B a spin)
512    3.49                      10                         1.59
1440   2.6                       8.7                        1.62
4096   6.01                      8.7                        1.58
peak of m's variance for 8 sets of couplings drawn from the fit's errors, each cooled through half as many temperatures, 512 spins (K): 3.87, 7.09, 2.25, 1.66, 9.45, 0.95, 5.53, 6.82
their standard deviation (K): 3.01
m at the lowest temperature (0.446 K), from the smallest cell to the largest: 0.957, 0.961, 0.954
the largest cell's strongest wavevector at the 39 temperatures below the peak: 0 0 0 at 32; 0 0 0.125 at 5; 0 0 0.25 at 2
its highest m there: 0.964

The lowest order after its own relaxation in r²SCAN+U+D4, polymorph S27. A supercell has its own k-mesh, so this energy doesn't compare with the primitive cell's
state         atoms  volume (Å³ an atom)  space group  E (eV)         gap (eV)  moments (μB)
lowest order  84     26.393               P-1          -219812.86962  1.832     Fe +4.02,+4.02,-4.02,-4.02,-4.02,-4.02,+4.02,+4.02 Br |m| 0.00 to 0.17



Our DFT code, the lowest of the runs with spin–orbit coupling, polymorph S27. Fully relativistic potentials give this energy a zero of its own.
r²SCAN+U gives a shell that isn't half full too little orbital moment, in an f shell by several times, so its orbital and total moments here are unreliable
Magnetization: |M| = 0.0000 μB,  M = (+0.0000, -0.0000, -0.0000) μB
E sigma→0 (E₀):  -219562.810233 eV
--- Hubbard shell moments (per corrected site; Tr N in electrons; μ in μ_B) ---
  shell 0 (Fe): Tr N=5.9393  μ_S=(+3.4787, +1.9564, -0.6126)  μ_L=(+0.0654, +0.0370, -0.0116)  μ=(+3.5441, +1.9933, -0.6241)
  shell 1 (Fe): Tr N=5.9404  μ_S=(+3.4778, +1.9559, -0.6124)  μ_L=(+0.0648, +0.0367, -0.0115)  μ=(+3.5426, +1.9927, -0.6239)
  shell 2 (Fe): Tr N=5.9404  μ_S=(-3.4778, -1.9559, +0.6124)  μ_L=(-0.0648, -0.0367, +0.0115)  μ=(-3.5426, -1.9927, +0.6239)
  shell 3 (Fe): Tr N=5.9393  μ_S=(-3.4787, -1.9564, +0.6126)  μ_L=(-0.0654, -0.0370, +0.0116)  μ=(-3.5441, -1.9933, +0.6241)
  shell 4 (Fe): Tr N=5.9393  μ_S=(-3.4787, -1.9564, +0.6126)  μ_L=(-0.0654, -0.0370, +0.0116)  μ=(-3.5441, -1.9933, +0.6241)
  (the other shells' lines are left out)

Classical Monte Carlo on the fitted couplings, with an anisotropy of 0.0000, 0.6522, 0.7974 meV a spin (the principal values over the cell's 8 spins), polymorph S27. Those that aren't determined keep the damped fit's own values. The order parameter m is the root of the spins' share in their strongest wavevector, and the other columns are the largest cell's. χ is from the net moment's mean square with nothing subtracted, so in a cell with a net moment it grows with the cell
T (K)  m, 512 spins  m, 1440 spins  m, 4096 spins  C (k_B a spin)  χ (μB/T a spin)  net moment / saturation  wavevector
3.83   0.921         0.753          0.565          1.03            0.137            0.005                    0 0 0.375
5      0.893         0.729          0.547          1.34            0.134            0.006                    0 0 0.125
6.32   0.857         0.699          0.526          1.00            0.141            0.007                    0 0 0.125
8.42   0.781         0.638          0.481          1.35            0.144            0.008                    0 0 0.375
10.4   0.580         0.538          0.408          2.20            0.166            0.010                    0 0 0.125
13.9   0.218         0.146          0.098          1.02            0.205            0.013                    0 0 0.125
18.5   0.179         0.115          0.073          0.42            0.169            0.013                    0 0.125 0
23     0.172         0.110          0.068          0.22            0.128            0.013                    0.062 0.125 0

Peaks in that Monte Carlo, polymorph S27
spins  peak of m's variance (K)  maximum of smoothed C (K)  its height (k_B a spin)
512    11.39                     11.2                       2.52
1440   11.84                     11.2                       2.65
4096   11.99                     11.2                       2.84
peak of m's variance for 8 sets of couplings drawn from the fit's errors, each cooled through half as many temperatures, 512 spins (K): 11.39, 10.96, 11.21, 11.72, 11.96, 11.44, 11.62, 11.14
their standard deviation (K): 0.33
m at the lowest temperature (0.446 K), from the smallest cell to the largest: 0.992, 0.810, 0.607
the largest cell's strongest wavevector at the 49 temperatures below the peak: 0 0 0.125 at 33; 0 0 0.375 at 16
its highest m there: 0.607, too low to establish an order with one wavevector

Our DFT code, high-frequency dielectric tensor by linear response in HSE06, polymorph S27, and the hybrid's share of exact exchange
  4.075   -0.079    0.002
 -0.079    3.393    0.144
  0.002    0.144    3.861
3 / trace = 3 / 11.329 = 0.265
Our DFT code warned that the k-mesh looks too coarse for this response.

On the structure relaxed in r2SCAN+EpsX+D4, polymorph S27 (84 atoms, P-1, 25.834 Å³ an atom). The gaps are between the points of a coarse k-mesh, and so are upper limits
method and order                E (eV)         gap (eV)  net moment (μB)  moments (μB)
r2SCAN+EpsX+D4, lowest order    -219782.61845  3.894     0.0              Fe +4.12,+4.12,-4.12,-4.12,-4.12,-4.12,+4.12,+4.12 Br |m| 0.00 to 0.16
r2SCAN+EpsX+D4, parallel spins  -219782.60311  3.804     40.0             Fe +4.12,+4.12,+4.12,+4.12,+4.12,+4.12,+4.12,+4.12 Br |m| 0.00 to 0.16
HSE06+D4, lowest order          -219291.18715  2.562     0.0              Fe +4.03,+4.03,-4.03,-4.03,-4.03,-4.03,+4.03,+4.03 Br |m| 0.00 to 0.17

The lowest order's own cell after that relaxation, and its moments over 0.3 μB, polymorph S27
a =   6.5002   0.0035  -0.0016  (Å; length 6.500)
b =   2.2293  13.0870  -0.0367  (Å; length 13.276)
c =  -2.2396  -5.2696  25.5275  (Å; length 26.162)
element  fractional position   moment (μB)
Fe       0.6686 0.4607 0.2104  +4.12
Fe       0.1691 0.5390 0.2895  +4.12
Fe       0.3314 0.9614 0.2104  -4.12
Fe       0.8320 0.0396 0.2895  -4.12
Fe       0.1686 0.9607 0.7104  -4.12
Fe       0.6691 0.0389 0.7895  -4.12
Fe       0.8314 0.4614 0.7104  +4.12
Fe       0.3320 0.5396 0.7895  +4.12

### Limits

An order is the lowest only among the collinear ones that were tried, and on the one state of the open shells that they started from. Any temperature is for classical spins with fitted couplings. For an open f shell that isn't half filled, those leave out the shell's large anisotropy, and the temperature is no prediction.

## The Hubbard U of Li4Fe2SnBr14, polymorph S27

Semilocal functionals spread the electrons of a partly filled d or f shell too far, because each electron partly repels itself. DFT+U adds a penalty on fractional occupations of that shell, and its strength U has to come from somewhere. Here it is calculated in two ways, in VASP 6.6.1 with r²SCAN.

The structure is polymorph S27. These are its lattice vectors in Å, and its atoms with their fractional coordinates:

```
   6.5135    0.0015   -0.0028
   2.2299   13.0219   -0.0108
   3.2481    3.9159   12.7578
1 Li 0.7424 0.2500 0.8531
2 Li 0.5955 0.2497 0.1474
3 Li 0.3105 0.2504 0.7131
4 Li 0.0253 0.2505 0.2870
5 Li 0.4045 0.7503 0.8526
6 Li 0.2576 0.7500 0.1469
7 Li 0.9747 0.7495 0.7130
8 Li 0.6895 0.7496 0.2869
9 Fe 0.4589 0.2498 0.4187
10 Fe 0.8776 0.2491 0.5820
11 Fe 0.1224 0.7509 0.4180
12 Fe 0.5411 0.7502 0.5813
13 Br 0.0518 0.3722 0.8254
14 Br 0.6570 0.6284 0.7395
15 Br 0.1870 0.3653 0.5316
16 Br 0.8668 0.1282 0.0354
17 Br 0.0871 0.6297 0.8937
18 Br 0.6376 0.3703 0.6707
19 Br 0.1332 0.8718 0.9646
20 Br 0.5761 0.8718 0.1055
21 Br 0.8130 0.6347 0.4684
22 Br 0.3430 0.3716 0.2605
23 Br 0.9482 0.6278 0.1746
24 Br 0.2867 0.1277 0.1752
25 Br 0.4149 0.8666 0.4022
26 Br 0.2493 0.6342 0.5971
27 Br 0.7133 0.8723 0.8248
28 Br 0.5851 0.1334 0.5978
29 Br 0.8516 0.8654 0.5318
30 Br 0.4239 0.1282 0.8945
31 Br 0.9954 0.1282 0.7397
32 Br 0.3022 0.8716 0.6699
33 Br 0.4707 0.3714 0.9655
34 Br 0.9129 0.3703 0.1063
35 Br 0.3624 0.6297 0.3293
36 Br 0.0046 0.8718 0.2603
37 Br 0.6978 0.1284 0.3301
38 Br 0.5293 0.6286 0.0345
39 Br 0.7507 0.3658 0.4029
40 Br 0.1484 0.1346 0.4682
41 Sn 0.1688 0.2496 0.0003
42 Sn 0.8312 0.7504 0.9997
```

### The U that matches a hybrid functional

A hybrid functional removes part of the same self-interaction error as a U does, with no parameter for each element. So one way to fix U is to ask at which value r²SCAN+U leaves the same moment on the open shell as HSE06 does. That moment measures how far the shell's electrons are shared with its neighbours. All these runs have the cell of 42 atoms, a 2×1×1 k-mesh and a cutoff of 500 eV, so that they can be compared directly. The U has Dudarev's form, in which it stands for U − J. Every run starts from the orbitals at U = 4 eV, directly or through its neighbours in U, and is restarted if it doesn't settle, sometimes from free atoms. The inputs shown are excerpts, and the cycles shown are the last start's last. HSE06 has PRECFOCK = Fast. In the tables of moments, ion 9 is Fe, ion 10 is Fe, ion 11 is Fe, ion 12 is Fe.

#### r²SCAN+U at U = 0 eV

```
DAV:  13    -0.563182150687E+03    0.10682E-03   -0.84563E-04  2700   0.133E-01    0.519E-02
DAV:  14    -0.563182137779E+03    0.12907E-04   -0.51791E-05  1470   0.685E-02
   1 F= -.56318214E+03 E0= -.56318214E+03  d E =-.921573E-54  mag=    20.0000

 magnetization (x)
# of ion       s       p       d       f       tot
    9        0.017   0.015   3.866  -0.000   3.897
   10        0.017   0.015   3.865  -0.000   3.896
   11        0.017   0.015   3.865  -0.000   3.896
   12        0.017   0.015   3.866  -0.000   3.897
```

| Spin | Highest filled level (eV) | Lowest empty level (eV) |
| --- | --- | --- |
| 1 | 0.2179 | 2.4764 |
| 2 | 0.0514 | 1.4499 |

The gap is 1.4499 − (0.2179) = 1.2320 eV.

#### r²SCAN+U at U = 2 eV

```
DAV:  12    -0.559664841583E+03    0.64263E-04   -0.13527E-04  1755   0.879E-02    0.515E-02
DAV:  13    -0.559664840200E+03    0.13825E-05   -0.30713E-05  1380   0.805E-02
   1 F= -.55966484E+03 E0= -.55966484E+03  d E =-.180949E-19  mag=    20.0000

 magnetization (x)
# of ion       s       p       d       f       tot
    9        0.018   0.016   3.974  -0.000   4.008
   10        0.018   0.016   3.973  -0.000   4.007
   11        0.018   0.016   3.973  -0.000   4.007
   12        0.018   0.016   3.974  -0.000   4.008
```

| Spin | Highest filled level (eV) | Lowest empty level (eV) |
| --- | --- | --- |
| 1 | 0.0640 | 2.5119 |
| 2 | 0.0355 | 1.8697 |

The gap is 1.8697 − (0.0640) = 1.8057 eV.

#### r²SCAN+U at U = 4 eV

```
ENCUT = 500
LASPH = True
LMAXMIX = 6
EDIFF = 4.2e-05
ISMEAR = 0
SIGMA = 0.03
ISPIN = 2
LDAU = True
LDAUTYPE = 2
LDAUL = -1 2 -1 -1
LDAUU = 0 4 0 0
LDAUJ = 0 0 0 0
METAGGA = R2SCAN
ISTART = 0
ICHARG = 2
```

```
DAV:  18    -0.556471371860E+03   -0.57831E-04   -0.16948E-05  1485   0.994E-02    0.261E-02
DAV:  19    -0.556471381301E+03   -0.94416E-05   -0.31141E-05  1380   0.776E-02
   1 F= -.55647138E+03 E0= -.55647138E+03  d E =-.176900E-14  mag=    20.0003

 magnetization (x)
# of ion       s       p       d       f       tot
    9        0.019   0.018   4.075  -0.000   4.112
   10        0.019   0.018   4.074  -0.000   4.111
   11        0.019   0.018   4.074  -0.000   4.111
   12        0.019   0.018   4.075  -0.000   4.112
```

| Spin | Highest filled level (eV) | Lowest empty level (eV) |
| --- | --- | --- |
| 1 | -0.0075 | 2.5392 |
| 2 | 0.0332 | 2.1847 |

The gap is 2.1847 − (0.0332) = 2.1515 eV.

#### r²SCAN+U at U = 6 eV

```
DAV:   8    -0.553568912188E+03   -0.54923E-04   -0.56996E-04  2490   0.196E-01    0.677E-02
DAV:   9    -0.553568890422E+03    0.21766E-04   -0.28152E-04  2220   0.159E-01
   1 F= -.55356889E+03 E0= -.55356889E+03  d E =-.636776E-12  mag=    20.0000

 magnetization (x)
# of ion       s       p       d       f       tot
    9        0.021   0.019   4.173  -0.000   4.213
   10        0.021   0.019   4.172  -0.000   4.212
   11        0.021   0.019   4.172  -0.000   4.212
   12        0.021   0.019   4.173  -0.000   4.213
```

| Spin | Highest filled level (eV) | Lowest empty level (eV) |
| --- | --- | --- |
| 1 | 0.0064 | 2.5641 |
| 2 | 0.0377 | 2.4224 |

The gap is 2.4224 − (0.0377) = 2.3847 eV.

#### r²SCAN+U at U = 8 eV

```
DAV:   8    -0.550944679254E+03    0.30512E-04   -0.50533E-04  2625   0.136E-01    0.691E-02
DAV:   9    -0.550944662486E+03    0.16768E-04   -0.10943E-04  1680   0.104E-01
   1 F= -.55094466E+03 E0= -.55094466E+03  d E =-.165059E-56  mag=    20.0000

 magnetization (x)
# of ion       s       p       d       f       tot
    9        0.022   0.021   4.271  -0.000   4.315
   10        0.022   0.021   4.270  -0.000   4.314
   11        0.022   0.021   4.270  -0.000   4.314
   12        0.022   0.021   4.271  -0.000   4.315
```

| Spin | Highest filled level (eV) | Lowest empty level (eV) |
| --- | --- | --- |
| 1 | 0.0269 | 2.5878 |
| 2 | 0.0469 | 2.5756 |

The gap is 2.5756 − (0.0469) = 2.5287 eV.

#### r²SCAN+U at U = 10 eV

```
DAV:   8    -0.548599378279E+03    0.54218E-04   -0.68278E-04  2805   0.147E-01    0.800E-02
DAV:   9    -0.548599353040E+03    0.25239E-04   -0.48541E-05  1515   0.106E-01
   1 F= -.54859935E+03 E0= -.54859935E+03  d E =-.376309E-32  mag=    20.0000

 magnetization (x)
# of ion       s       p       d       f       tot
    9        0.024   0.024   4.368  -0.000   4.417
   10        0.024   0.024   4.367  -0.000   4.416
   11        0.024   0.024   4.367  -0.000   4.416
   12        0.024   0.024   4.368  -0.000   4.417
```

| Spin | Highest filled level (eV) | Lowest empty level (eV) |
| --- | --- | --- |
| 1 | 0.0480 | 2.6103 |
| 2 | 0.0596 | 2.6073 |

The gap is 2.6073 − (0.0596) = 2.5477 eV.

#### HSE06

```
ENCUT = 500
LASPH = True
LMAXMIX = 6
EDIFF = 0.000168
ISMEAR = 0
SIGMA = 0.03
ISPIN = 2
GGA = PE
LHFCALC = True
HFSCREEN = 0.20787
ISTART = 1
ICHARG = 0
```

```
DAV:   7    -0.197026837803E+03   -0.19828E-03   -0.13141E-03  2032   0.200E-01    0.372E-01
DAV:   8    -0.197026955343E+03   -0.11754E-03   -0.13899E-04  1440   0.156E-01
   1 F= -.19702696E+03 E0= -.19702696E+03  d E =-.570881E-25  mag=    20.0000

 magnetization (x)
# of ion       s       p       d       f       tot
    9        0.013   0.019   3.996  -0.000   4.028
   10        0.013   0.019   3.995  -0.000   4.027
   11        0.013   0.019   3.995  -0.000   4.027
   12        0.013   0.019   3.996  -0.000   4.028
```

| Spin | Highest filled level (eV) | Lowest empty level (eV) |
| --- | --- | --- |
| 1 | -0.4108 | 2.7717 |
| 2 | -0.3499 | 2.1406 |

The gap is 2.1406 − (-0.3499) = 2.4905 eV.

#### Matching

The gap matches HSE06's at U = 6 + 2 × (2.4905 − 2.3847) / (2.5287 − 2.3847) = 7.47 eV. Between those runs, 0.1 eV of gap is worth 1.39 eV of U.

The gap reaches half of HSE06's at U = 0 + 2 × (1.2452 − 1.2320) / (1.8057 − 1.2320) = 0.05 eV. No shell that gets a U is given a lower one, so that the crystal stays clearly an insulator, as it is in HSE06.

Fe's mean moment is 3.9955 μB in HSE06, and 3.9735 and 4.0745 at U = 2 and 4 eV. So U = 2 + 2 × (3.9955 − 3.9735) / (4.0745 − 3.9735) = 2.44 eV. Atom by atom the same working gives 2.44, 2.44, 2.44, 2.44, and those that match have a standard deviation of 0.00 eV. The moment changes by 0.0505 μB per eV there, so its last printed digit is worth 0.02 eV. In quadrature these give ± 0.02 eV, which is numerical only.

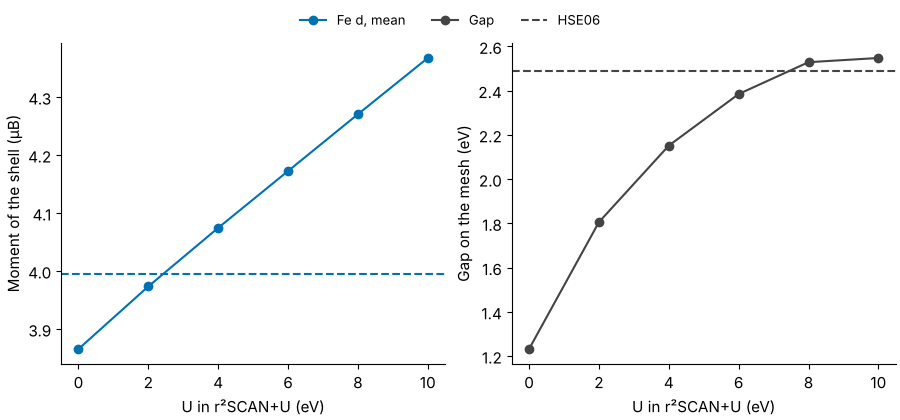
The open shell's moment (left) and the gap (right) in r²SCAN+U against U. The dashed lines are HSE06's values on the same cell and k-mesh.

### Linear response

The exact energy is straight between whole numbers of electrons, and a semilocal functional's is curved. DFT+U assumes that the same should hold for one shell. Linear response measures that curvature. The levels of one atom's shell are lowered by a small amount α, and the shell's electrons N are counted. With the density held the answer is χ₀ = dN/dα, which comes from the orbitals mixing anew, and in a metal also from their refilling. Once the density is self-consistent it is χ, which the electrons' repulsion has made smaller. Then U = 1/χ − 1/χ₀. In VASP the shift is LDAUTYPE = 3, whose LDAUU and LDAUJ lower the two spins' levels. It can't be joined with a U, so the state that answers is plain r²SCAN's. A meta-GGA's potential depends on the kinetic-energy density too, so that is held along with the density. The occupation matrices are held with them, which is why the bare count is read from the table of charges. Only the shifted atom's own answer is inverted, and not the matrix over all sites.

#### Fe (atom 9), in a cell of 42 atoms

The cell is the primitive one, which puts the shifted atom's nearest image 6.51 Å away, and the k-mesh is 3×2×2. The shifted atom is made a species of its own, so these outputs number the ions anew, with it as ion 1. Of the other Fe, ion 40 lies 3.92 Å from it, ion 41 lies 6.61 Å from it, ion 42 lies 6.23 Å from it.

The main lines of the ground state's input and its cycles, both from its last start if it needed several, the shell's occupation matrix for each spin, and the charges and moments:

```
ENCUT = 500
LASPH = True
LMAXMIX = 6
EDIFF = 8.4e-07
ISMEAR = 0
SIGMA = 0.03
ISPIN = 2
METAGGA = R2SCAN
LDAU = True
LDAUTYPE = 3
LDAUL = 2 -1 -1 -1 2
LDAUU = 0 0 0 0 0
LDAUJ = 0 0 0 0 0
ISTART = 0
ICHARG = 2
```

```
       N       E                     dE             d eps       ncg     rms          rms(c)
DAV:   1     0.441943682619E+04    0.44194E+04   -0.11757E+05 11530   0.394E+03
DAV:   2     0.683233548276E+03   -0.37362E+04   -0.34651E+04 12695   0.121E+03
DAV:   3    -0.358738991694E+03   -0.10420E+04   -0.96307E+03 13025   0.514E+02
DAV:   4    -0.618517464864E+03   -0.25978E+03   -0.25104E+03 12985   0.337E+02
DAV:   5    -0.665906533853E+03   -0.47389E+02   -0.46724E+02 13110   0.170E+02
DAV:   6    -0.673581469676E+03   -0.76749E+01   -0.75732E+01 13070   0.531E+01    0.559E+01
DAV:   7    -0.563171324278E+03    0.11041E+03   -0.13998E+02 12190   0.144E+02    0.223E+01
DAV:   8    -0.564295097897E+03   -0.11238E+01   -0.23566E+01 12890   0.406E+01    0.188E+01
DAV:   9    -0.563638824239E+03    0.65627E+00   -0.46497E+00 12440   0.226E+01    0.146E+01
DAV:  10    -0.563115873259E+03    0.52295E+00   -0.74650E+00 11420   0.280E+01    0.477E+00
DAV:  11    -0.563275879181E+03   -0.16001E+00   -0.13323E+00 12760   0.114E+01    0.350E+00
DAV:  12    -0.563278848664E+03   -0.29695E-02   -0.10212E-01 13000   0.243E+00    0.324E+00
DAV:  13    -0.563260903167E+03    0.17945E-01   -0.33173E-02 12310   0.195E+00    0.191E+00
DAV:  14    -0.563253544824E+03    0.73583E-02   -0.45300E-02 12620   0.200E+00    0.689E-01
DAV:  15    -0.563256088163E+03   -0.25433E-02   -0.13087E-02 12410   0.841E-01    0.492E-01
DAV:  16    -0.563257145526E+03   -0.10574E-02   -0.24734E-03 13110   0.735E-01    0.303E-01
DAV:  17    -0.563257076529E+03    0.68998E-04   -0.11491E-03 12020   0.237E-01    0.168E-01
DAV:  18    -0.563257281065E+03   -0.20454E-03   -0.63858E-04 12450   0.154E-01    0.874E-02
DAV:  19    -0.563257335103E+03   -0.54038E-04   -0.88044E-05 12720   0.901E-02    0.578E-02
DAV:  20    -0.563257346096E+03   -0.10993E-04   -0.29490E-05 11850   0.345E-02    0.408E-02
DAV:  21    -0.563257337158E+03    0.89381E-05   -0.21464E-05 11450   0.350E-02    0.119E-02
DAV:  22    -0.563257336433E+03    0.72474E-06   -0.37594E-06  7010   0.205E-02
   1 F= -.56325734E+03 E0= -.56325734E+03  d E =-.408284E-17  mag=    19.9998
```

```
spin component  1
  0.9402 -0.0039 -0.0047 -0.0016  0.0051
 -0.0039  0.9376 -0.0031 -0.0058 -0.0033
 -0.0047 -0.0031  0.9356  0.0054 -0.0009
 -0.0016 -0.0058  0.0054  0.9352  0.0008
  0.0051 -0.0033 -0.0009  0.0008  0.9320
spin component  2
  0.2101 -0.0439 -0.0548 -0.0195  0.0654
 -0.0439  0.1850 -0.0439 -0.0716 -0.0448
 -0.0548 -0.0439  0.1547  0.0654 -0.0083
 -0.0195 -0.0716  0.0654  0.1499  0.0079
  0.0654 -0.0448 -0.0083  0.0079  0.1075
```

```
 total charge
# of ion       s       p       d       f       tot
    1        2.137   6.328   5.466   0.007  13.939
   40        2.137   6.329   5.467   0.007  13.940
   41        2.137   6.329   5.467   0.007  13.940
   42        2.137   6.328   5.466   0.007  13.939

 magnetization (x)
# of ion       s       p       d       f       tot
    1        0.017   0.015   3.865  -0.000   3.897
   40        0.017   0.015   3.865  -0.000   3.896
   41        0.017   0.015   3.864  -0.000   3.896
   42        0.017   0.015   3.865  -0.000   3.897
```

The two traces add to 4.6806 + 0.8072 = 5.4878 d electrons. The table of charges is a slightly different projection, and has 5.466. A run with the density held has this input, and a self-consistent one ICHARG = 1 in place of 11:

```
ENCUT = 500
LASPH = True
LMAXMIX = 6
EDIFF = 8.4e-07
ISMEAR = 0
SIGMA = 0.03
ISPIN = 2
METAGGA = R2SCAN
LDAU = True
LDAUTYPE = 3
LDAUL = 2 -1 -1 -1 2
LDAUU = 0.4 0.0 0.0 0.0 0.0
LDAUJ = 0.4 0.0 0.0 0.0 0.0
ISTART = 1
ICHARG = 11
```

With the density held, and LDAUU = 0 and LDAUJ = 0, which should give back the ground state:

```
DAV:   5    -0.563257333751E+03   -0.28798E-07   -0.28851E-07  5440   0.764E-03
DAV:   6    -0.563257333775E+03   -0.23909E-07   -0.23757E-07  5410   0.606E-03
   1 F= -.56325733E+03 E0= -.56325733E+03  d E =-.576440E-76  mag=    19.9998

 total charge
# of ion       s       p       d       f       tot
    1        2.137   6.328   5.466   0.007  13.939
   40        2.137   6.329   5.467   0.007  13.940
   41        2.137   6.329   5.467   0.007  13.940
   42        2.137   6.328   5.466   0.007  13.939

 magnetization (x)
# of ion       s       p       d       f       tot
    1        0.017   0.015   3.865  -0.000   3.897
   40        0.017   0.015   3.864  -0.000   3.896
   41        0.017   0.015   3.864  -0.000   3.896
   42        0.017   0.015   3.865  -0.000   3.897
```

With the density held, and LDAUU = 0.4 and LDAUJ = 0.4:

```
DAV:   5    -0.565480366834E+03   -0.21211E-06   -0.21199E-06  5900   0.173E-02
DAV:   6    -0.565480366951E+03   -0.11764E-06   -0.11792E-06  5460   0.117E-02
   1 F= -.56548037E+03 E0= -.56548037E+03  d E =-.291326E-79  mag=    19.9998

 total charge
# of ion       s       p       d       f       tot
    1        2.137   6.328   5.611   0.007  14.083
   40        2.137   6.329   5.467   0.007  13.940
   41        2.137   6.329   5.466   0.007  13.939
   42        2.137   6.328   5.466   0.007  13.938

 magnetization (x)
# of ion       s       p       d       f       tot
    1        0.017   0.015   3.740  -0.000   3.772
   40        0.017   0.015   3.864  -0.000   3.896
   41        0.017   0.015   3.865  -0.000   3.897
   42        0.017   0.015   3.865  -0.000   3.897
```

With the density held, and LDAUU = -0.4 and LDAUJ = -0.4:

```
DAV:   5    -0.561086899190E+03   -0.25403E-06   -0.25421E-06  5720   0.175E-02
DAV:   6    -0.561086899316E+03   -0.12520E-06   -0.12496E-06  5570   0.120E-02
   1 F= -.56108690E+03 E0= -.56108690E+03  d E =-.418342E-70  mag=    19.9998

 total charge
# of ion       s       p       d       f       tot
    1        2.137   6.329   5.347   0.007  13.820
   40        2.137   6.329   5.467   0.007  13.940
   41        2.137   6.329   5.467   0.007  13.940
   42        2.137   6.328   5.466   0.007  13.939

 magnetization (x)
# of ion       s       p       d       f       tot
    1        0.017   0.015   3.964  -0.000   3.995
   40        0.017   0.015   3.864  -0.000   3.896
   41        0.017   0.015   3.864  -0.000   3.896
   42        0.017   0.015   3.865  -0.000   3.897
```

Self-consistent, with LDAUU = 0.4 and LDAUJ = 0.4:

```
DAV:  10    -0.565459256329E+03    0.88744E-06   -0.12382E-06  5980   0.148E-02    0.157E-03
DAV:  11    -0.565459256557E+03   -0.22805E-06   -0.60943E-07  5240   0.113E-02
   1 F= -.56545926E+03 E0= -.56545926E+03  d E =-.103704E-61  mag=    20.0000

spin component  1
  0.9403 -0.0038 -0.0047 -0.0016  0.0051
 -0.0038  0.9376 -0.0031 -0.0057 -0.0033
 -0.0047 -0.0031  0.9356  0.0054 -0.0009
 -0.0016 -0.0057  0.0054  0.9353  0.0008
  0.0051 -0.0033 -0.0009  0.0008  0.9321
spin component  2
  0.2184 -0.0452 -0.0567 -0.0201  0.0677
 -0.0452  0.1924 -0.0452 -0.0737 -0.0464
 -0.0567 -0.0452  0.1612  0.0674 -0.0085
 -0.0201 -0.0737  0.0674  0.1562  0.0079
  0.0677 -0.0464 -0.0085  0.0079  0.1122
```

The traces are 4.6809 + 0.8404 = 5.5213.

Self-consistent, with LDAUU = -0.4 and LDAUJ = -0.4:

```
DAV:   9    -0.561068879748E+03   -0.50596E-05   -0.38204E-06  7050   0.246E-02    0.553E-03
DAV:  10    -0.561068879476E+03    0.27189E-06   -0.15891E-06  5860   0.122E-02
   1 F= -.56106888E+03 E0= -.56106888E+03  d E =-.585657E-52  mag=    20.0000

spin component  1
  0.9402 -0.0039 -0.0048 -0.0017  0.0052
 -0.0039  0.9375 -0.0032 -0.0058 -0.0034
 -0.0048 -0.0032  0.9355  0.0055 -0.0009
 -0.0017 -0.0058  0.0055  0.9351  0.0008
  0.0052 -0.0034 -0.0009  0.0008  0.9319
spin component  2
  0.2019 -0.0426 -0.0529 -0.0188  0.0631
 -0.0426  0.1776 -0.0425 -0.0695 -0.0433
 -0.0529 -0.0425  0.1482  0.0634 -0.0081
 -0.0188 -0.0695  0.0634  0.1436  0.0078
  0.0631 -0.0433 -0.0081  0.0078  0.1028
```

The traces are 4.6802 + 0.7741 = 5.4543.

With the density held, and LDAUU = 0.2 and LDAUJ = 0.2:

```
DAV:   5    -0.564361614356E+03   -0.13419E-06   -0.13411E-06  5570   0.147E-02
DAV:   6    -0.564361614445E+03   -0.89472E-07   -0.89326E-07  5440   0.103E-02
   1 F= -.56436161E+03 E0= -.56436161E+03  d E =-.781554E-78  mag=    19.9998

 total charge
# of ion       s       p       d       f       tot
    1        2.137   6.328   5.535   0.007  14.007
   40        2.137   6.329   5.467   0.007  13.940
   41        2.137   6.329   5.467   0.007  13.940
   42        2.137   6.328   5.466   0.007  13.939

 magnetization (x)
# of ion       s       p       d       f       tot
    1        0.017   0.015   3.806  -0.000   3.838
   40        0.017   0.015   3.864  -0.000   3.896
   41        0.017   0.015   3.865  -0.000   3.896
   42        0.017   0.015   3.865  -0.000   3.897
```

With the density held, and LDAUU = -0.2 and LDAUJ = -0.2:

```
DAV:   5    -0.562166150471E+03   -0.13562E-06   -0.13566E-06  5660   0.148E-02
DAV:   6    -0.562166150559E+03   -0.87224E-07   -0.87283E-07  5430   0.104E-02
   1 F= -.56216615E+03 E0= -.56216615E+03  d E =-.179005E-73  mag=    19.9998

 total charge
# of ion       s       p       d       f       tot
    1        2.137   6.329   5.404   0.007  13.877
   40        2.137   6.329   5.467   0.007  13.940
   41        2.137   6.329   5.467   0.007  13.940
   42        2.137   6.328   5.466   0.007  13.939

 magnetization (x)
# of ion       s       p       d       f       tot
    1        0.017   0.015   3.917  -0.000   3.949
   40        0.017   0.015   3.864  -0.000   3.896
   41        0.017   0.015   3.864  -0.000   3.896
   42        0.017   0.015   3.865  -0.000   3.897
```

Self-consistent, with LDAUU = 0.2 and LDAUJ = 0.2:

```
DAV:   9    -0.564356605297E+03    0.28243E-05   -0.74661E-07  5960   0.903E-03    0.227E-03
DAV:  10    -0.564356605514E+03   -0.21698E-06   -0.31982E-07  5340   0.851E-03
   1 F= -.56435661E+03 E0= -.56435661E+03  d E =-.547400E-64  mag=    20.0000

spin component  1
  0.9403 -0.0038 -0.0047 -0.0016  0.0051
 -0.0038  0.9376 -0.0031 -0.0057 -0.0033
 -0.0047 -0.0031  0.9356  0.0054 -0.0009
 -0.0016 -0.0057  0.0054  0.9353  0.0008
  0.0051 -0.0033 -0.0009  0.0008  0.9321
spin component  2
  0.2142 -0.0446 -0.0558 -0.0198  0.0665
 -0.0446  0.1887 -0.0446 -0.0727 -0.0456
 -0.0558 -0.0446  0.1579  0.0664 -0.0084
 -0.0198 -0.0727  0.0664  0.1530  0.0079
  0.0665 -0.0456 -0.0084  0.0079  0.1098
```

The traces are 4.6809 + 0.8236 = 5.5045.

Self-consistent, with LDAUU = -0.2 and LDAUJ = -0.2:

```
DAV:   9    -0.562161433624E+03   -0.20366E-05   -0.87298E-07  5850   0.135E-02    0.244E-03
DAV:  10    -0.562161433974E+03   -0.34934E-06   -0.47386E-07  5240   0.822E-03
   1 F= -.56216143E+03 E0= -.56216143E+03  d E =-.109245E-57  mag=    20.0000

spin component  1
  0.9403 -0.0039 -0.0047 -0.0017  0.0052
 -0.0039  0.9375 -0.0031 -0.0058 -0.0034
 -0.0047 -0.0031  0.9355  0.0055 -0.0009
 -0.0017 -0.0058  0.0055  0.9352  0.0008
  0.0052 -0.0034 -0.0009  0.0008  0.9319
spin component  2
  0.2059 -0.0433 -0.0538 -0.0191  0.0643
 -0.0433  0.1812 -0.0432 -0.0706 -0.0441
 -0.0538 -0.0432  0.1514  0.0644 -0.0082
 -0.0191 -0.0706  0.0644  0.1467  0.0078
  0.0643 -0.0441 -0.0082  0.0078  0.1051
```

The traces are 4.6804 + 0.7903 = 5.4707.

With the density held, and LDAUU = 0.4 and LDAUJ = -0.4:

```
DAV:   5    -0.564831347516E+03   -0.21923E-06   -0.21916E-06  5680   0.178E-02
DAV:   6    -0.564831347640E+03   -0.12403E-06   -0.12393E-06  5580   0.119E-02
   1 F= -.56483135E+03 E0= -.56483135E+03  d E =-.214712E-79  mag=    19.9998

 total charge
# of ion       s       p       d       f       tot
    1        2.137   6.329   5.367   0.007  13.839
   40        2.137   6.329   5.467   0.007  13.940
   41        2.137   6.329   5.467   0.007  13.940
   42        2.137   6.328   5.466   0.007  13.939

 magnetization (x)
# of ion       s       p       d       f       tot
    1        0.017   0.015   3.983  -0.000   4.015
   40        0.017   0.015   3.864  -0.000   3.896
   41        0.017   0.015   3.864  -0.000   3.896
   42        0.017   0.015   3.865  -0.000   3.897
```

With the density held, and LDAUU = -0.4 and LDAUJ = 0.4:

```
DAV:   5    -0.561735918509E+03   -0.24713E-06   -0.24704E-06  5940   0.169E-02
DAV:   6    -0.561735918628E+03   -0.11917E-06   -0.11894E-06  5450   0.118E-02
   1 F= -.56173592E+03 E0= -.56173592E+03  d E =-.556861E-70  mag=    19.9998

 total charge
# of ion       s       p       d       f       tot
    1        2.137   6.328   5.591   0.007  14.063
   40        2.137   6.329   5.467   0.007  13.940
   41        2.137   6.329   5.466   0.007  13.939
   42        2.137   6.328   5.466   0.007  13.938

 magnetization (x)
# of ion       s       p       d       f       tot
    1        0.017   0.016   3.720  -0.000   3.752
   40        0.017   0.015   3.864  -0.000   3.896
   41        0.017   0.015   3.865  -0.000   3.897
   42        0.017   0.015   3.865  -0.000   3.897
```

Self-consistent, with LDAUU = 0.4 and LDAUJ = -0.4:

```
DAV:  11    -0.564820399803E+03   -0.15466E-05   -0.89880E-07  5530   0.118E-02    0.170E-03
DAV:  12    -0.564820399967E+03   -0.16385E-06   -0.98533E-07  5330   0.114E-02
   1 F= -.56482040E+03 E0= -.56482040E+03  d E =-.242086E-52  mag=    20.0000

spin component  1
  0.9437 -0.0037 -0.0045 -0.0016  0.0049
 -0.0037  0.9411 -0.0030 -0.0055 -0.0032
 -0.0045 -0.0030  0.9392  0.0052 -0.0008
 -0.0016 -0.0055  0.0052  0.9389  0.0007
  0.0049 -0.0032 -0.0008  0.0007  0.9358
spin component  2
  0.1974 -0.0418 -0.0517 -0.0184  0.0618
 -0.0418  0.1736 -0.0417 -0.0683 -0.0425
 -0.0517 -0.0417  0.1448  0.0622 -0.0079
 -0.0184 -0.0683  0.0622  0.1403  0.0077
  0.0618 -0.0425 -0.0079  0.0077  0.1004
```

The traces are 4.6987 + 0.7565 = 5.4552.

Self-consistent, with LDAUU = -0.4 and LDAUJ = 0.4:

```
DAV:  11    -0.561722559951E+03    0.17103E-05   -0.82556E-07  5740   0.134E-02    0.221E-03
DAV:  12    -0.561722559281E+03    0.66963E-06   -0.45615E-07  5260   0.116E-02
   1 F= -.56172256E+03 E0= -.56172256E+03  d E =-.142153E-45  mag=    20.0000

spin component  1
  0.9365 -0.0041 -0.0050 -0.0017  0.0054
 -0.0041  0.9337 -0.0033 -0.0061 -0.0035
 -0.0050 -0.0033  0.9316  0.0057 -0.0009
 -0.0017 -0.0061  0.0057  0.9312  0.0008
  0.0054 -0.0035 -0.0009  0.0008  0.9278
spin component  2
  0.2233 -0.0460 -0.0579 -0.0204  0.0690
 -0.0460  0.1968 -0.0460 -0.0749 -0.0472
 -0.0579 -0.0460  0.1651  0.0685 -0.0087
 -0.0204 -0.0749  0.0685  0.1600  0.0080
  0.0690 -0.0472 -0.0087  0.0080  0.1150
```

The traces are 4.6608 + 0.8602 = 5.5210.

For shifts of ±0.4 eV, χ₀ = (5.611 − 5.347) / 0.8 = 0.33000 and χ = (5.5213 − 5.4543) / 0.8 = 0.08375 electrons per eV. So U = 1/χ − 1/χ₀ = 11.94 − 3.03 = 8.91 eV, which the rounding of the printed numbers leaves uncertain by 0.02.

The energy falls by Nα + χα²/2, so the last cycles' energies give the same quantities by another road: χ₀ = (2 × (-563.2573338) − (-565.4803670) − (-561.0868993)) / 0.4² = 0.32874, and χ = (2 × (-563.2573364) − (-565.4592566) − (-561.0688795)) / 0.4² = 0.08414. From these U = 8.84 eV.

For shifts of ±0.2 eV, χ₀ = (5.535 − 5.404) / 0.4 = 0.32750 and χ = (5.5045 − 5.4707) / 0.4 = 0.08450 electrons per eV. So U = 1/χ − 1/χ₀ = 11.83 − 3.05 = 8.78 eV, which the rounding of the printed numbers leaves uncertain by 0.05.

The energy falls by Nα + χα²/2, so the last cycles' energies give the same quantities by another road: χ₀ = (2 × (-563.2573338) − (-564.3616144) − (-562.1661506)) / 0.2² = 0.32744, and χ = (2 × (-563.2573364) − (-564.3566055) − (-562.1614340)) / 0.2² = 0.08417. From these U = 8.83 eV.

For Hund's J the two spins are counted apart. With the density held they are half the sum and half the difference of the charge and the moment.

| Run | Lowering of ↑ (eV) | Of ↓ (eV) | ↑ electrons | ↓ electrons |
| --- | --- | --- | --- | --- |
| bare | 0.4 | 0.4 | 4.6755 | 0.9355 |
| bare | -0.4 | -0.4 | 4.6555 | 0.6915 |
| bare | 0.4 | -0.4 | 4.6750 | 0.6920 |
| bare | -0.4 | 0.4 | 4.6555 | 0.9355 |
| screened | 0.4 | 0.4 | 4.6809 | 0.8404 |
| screened | -0.4 | -0.4 | 4.6802 | 0.7741 |
| screened | 0.4 | -0.4 | 4.6987 | 0.7565 |
| screened | -0.4 | 0.4 | 4.6608 | 0.8602 |

Half the sum of the two kinds of shift's slopes is the answer to ↑ alone, and half their difference that to ↓ alone. With a row for each spin that answers and a column for each that is shifted, χ₀ = [[0.0247, 0.0003], [0.0003, 0.3047]] and χ = [[0.0241, -0.0232], [-0.0234, 0.1063]]. Then f = χ⁻¹ − χ₀⁻¹ = [[12.10, 11.55], [11.61, 8.66]] eV, and J = (f↑↓ + f↓↑ − f↑↑ − f↓↓) / 4 = 0.60 eV. With no numerical error f↑↓ and f↓↑ would be equal. That formula weighs the two spins equally. Under opposite shifts they really change by a = 0.0474 and b = -0.1296 per eV, and with those weights J = −((f↑↑ − f↓↑)a + (f↑↓ − f↓↓)b) / (2(a − b)) = 0.99 eV. The latter is the one quoted, and moving the printed numbers at random by their rounding moves it by 0.058 eV.

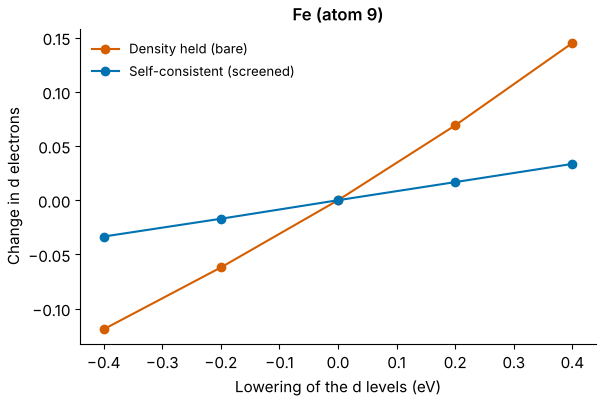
The electrons that one atom's shell gains as its levels are lowered, in the cell of 42 atoms. U is the inverse slope of the screened line less that of the bare one.

#### Results of the linear response

Fe (atom 9) has U = 8.91 eV in the cell of 42 atoms, from the counts. Its errors are 0.02 eV from the printed digits, 0.07 eV from the difference between counts and energies, 0.02 eV from halving the shift (by the energies), or 0.07 eV in quadrature. Its J is 0.99 ± 0.40 eV, with 0.06 from the printed digits, 0.39 from the weighting of the spins.

### The U that is adopted

All of this crystal's polymorphs share one U for each element, so that their results can be compared. It was fixed on polymorph S90, and is rounded to 0.1 eV. Fe takes the U that matches HSE06's moment, since a d shell's sharing of electrons with its neighbours sets bond lengths and magnetic couplings.

| Element | U (eV) | Fixed by |
| --- | --- | --- |
| Fe | 2.2 | HSE06's moment |

That U was fixed without the runs above, on state S90 of polymorph S90, which gave this scan.

| Functional | Fe d, mean (μB) | Gap (eV) |
| --- | --- | --- |
| r²SCAN+U, U = 0 eV | 3.750 | 1.573 |
| r²SCAN+U, U = 2 eV | 3.885 | 2.005 |
| r²SCAN+U, U = 4 eV | 4.011 | 2.162 |
| r²SCAN+U, U = 6 eV | 4.131 | 2.213 |
| r²SCAN+U, U = 8 eV | 4.242 | 2.237 |
| r²SCAN+U, U = 10 eV | 4.346 | 2.253 |
| HSE06 | 3.899 | 2.782 |

#### Matching, in state S90

HSE06's gap is 2.7817 eV, and the scan's gaps run from 1.5728 to 2.2526 eV. No two neighbouring runs with a gap and HSE06's spin state lie on either side of it, so the gap fixes no U.

Fe's mean moment is 3.8990 μB in HSE06, and 3.8850 and 4.0110 at U = 2 and 4 eV. So U = 2 + 2 × (3.8990 − 3.8850) / (4.0110 − 3.8850) = 2.22 eV. Atom by atom the same working gives 2.22, 2.22, and those that match have a standard deviation of 0.00 eV. The moment changes by 0.0630 μB per eV there, so its last printed digit is worth 0.02 eV. In quadrature these give ± 0.02 eV, which is numerical only.

### Wall times of this state's scan and responses

```
VASP, r²SCAN+U at U = 4 eV, begun from free atoms: 42 atoms, 2×1×1 k-mesh, 159 s with any restarts, on 60 CPU cores (Intel(R) Xeon(R) Processor)
VASP, r²SCAN+U at U = 2 eV, begun from another U's orbitals: 42 atoms, 2×1×1 k-mesh, 113 s with any restarts, on 60 CPU cores (Intel(R) Xeon(R) Processor)
VASP, r²SCAN+U at U = 0 eV, begun from another U's orbitals: 42 atoms, 2×1×1 k-mesh, 126 s with any restarts, on 60 CPU cores (Intel(R) Xeon(R) Processor)
VASP, r²SCAN+U at U = 6 eV, begun from another U's orbitals: 42 atoms, 2×1×1 k-mesh, 92 s with any restarts, on 60 CPU cores (Intel(R) Xeon(R) Processor)
VASP, r²SCAN+U at U = 8 eV, begun from another U's orbitals: 42 atoms, 2×1×1 k-mesh, 91 s with any restarts, on 60 CPU cores (Intel(R) Xeon(R) Processor)
VASP, r²SCAN+U at U = 10 eV, begun from another U's orbitals: 42 atoms, 2×1×1 k-mesh, 88 s with any restarts, on 60 CPU cores (Intel(R) Xeon(R) Processor)
VASP, HSE06, begun from r²SCAN+U's orbitals: 42 atoms, 2×1×1 k-mesh, 515 s with any restarts, on 32 CPU cores (Intel(R) Xeon(R) Processor)
VASP, r²SCAN's ground state, from free atoms: 42 atoms, 3×2×2 k-mesh, 899 s with any restarts, on 60 CPU cores (Intel(R) Xeon(R) Processor)
VASP, r²SCAN, with the density held, after a shift of 0 eV on atom 9: 42 atoms, 3×2×2 k-mesh, 144 s with any restarts, on 60 CPU cores (Intel(R) Xeon(R) Processor)
VASP, r²SCAN, with the density held, after a shift of 0.4 eV on atom 9: 42 atoms, 3×2×2 k-mesh, 172 s with any restarts, on 60 CPU cores (Intel(R) Xeon(R) Processor)
VASP, r²SCAN, with the density held, after a shift of -0.4 eV on atom 9: 42 atoms, 3×2×2 k-mesh, 160 s with any restarts, on 60 CPU cores (Intel(R) Xeon(R) Processor)
VASP, r²SCAN, self-consistent, after a shift of 0.4 eV on atom 9: 42 atoms, 3×2×2 k-mesh, 344 s with any restarts, on 60 CPU cores (Intel(R) Xeon(R) Processor)
VASP, r²SCAN, self-consistent, after a shift of -0.4 eV on atom 9: 42 atoms, 3×2×2 k-mesh, 338 s with any restarts, on 60 CPU cores (Intel(R) Xeon(R) Processor)
VASP, r²SCAN, with the density held, after a shift of 0.2 eV on atom 9: 42 atoms, 3×2×2 k-mesh, 171 s with any restarts, on 60 CPU cores (Intel(R) Xeon(R) Processor)
VASP, r²SCAN, with the density held, after a shift of -0.2 eV on atom 9: 42 atoms, 3×2×2 k-mesh, 168 s with any restarts, on 60 CPU cores (Intel(R) Xeon(R) Processor)
VASP, r²SCAN, self-consistent, after a shift of 0.2 eV on atom 9: 42 atoms, 3×2×2 k-mesh, 308 s with any restarts, on 60 CPU cores (Intel(R) Xeon(R) Processor)
VASP, r²SCAN, self-consistent, after a shift of -0.2 eV on atom 9: 42 atoms, 3×2×2 k-mesh, 320 s with any restarts, on 60 CPU cores (Intel(R) Xeon(R) Processor)
VASP, r²SCAN, with the density held, after opposite shifts of 0.4 eV on atom 9: 42 atoms, 3×2×2 k-mesh, 176 s with any restarts, on 60 CPU cores (Intel(R) Xeon(R) Processor)
VASP, r²SCAN, with the density held, after opposite shifts of -0.4 eV on atom 9: 42 atoms, 3×2×2 k-mesh, 184 s with any restarts, on 60 CPU cores (Intel(R) Xeon(R) Processor)
VASP, r²SCAN, self-consistent, after opposite shifts of 0.4 eV on atom 9: 42 atoms, 3×2×2 k-mesh, 382 s with any restarts, on 60 CPU cores (Intel(R) Xeon(R) Processor)
VASP, r²SCAN, self-consistent, after opposite shifts of -0.4 eV on atom 9: 42 atoms, 3×2×2 k-mesh, 398 s with any restarts, on 60 CPU cores (Intel(R) Xeon(R) Processor)
```

### Limits

The open shells' moments start parallel. That need not be the lowest spin order, so gaps in another order or on another k-mesh will differ. There is no spin–orbit coupling, and the atoms are held where r²SCAN+rVV10 put them. The runs leave out rVV10. A U belongs to the projectors on which it acts, here those of VASP's Fe_sv_GW, and doesn't carry over to another code or another PAW file. Only the atoms named were shifted. Any other kind of site may answer differently, which the errors leave out. A matched U is a fit to HSE06, and the linear response's is a curvature of r²SCAN's energy, so the two need not agree, and neither's error covers their difference. The response is from one cell only, whose size is untested, for Fe (atom 9). The adopted U was fixed earlier, on state S90 of polymorph S90, and can differ from this state's.

## Charges and bonding of Li4Fe2SnBr14 in polymorph S27

It is one ordered structure, in space group P-1.

Bader's analysis divides space at the surfaces across which the electron density has no gradient, so that each nucleus has a basin. The basins were found in the density of all electrons, rebuilt from the projector-augmented waves, with the weights of Yu and Trinkle in critic2. The smooth valence density was then added up in them, since a grid can't resolve the cusps at the nuclei.

The cell has 42 atoms, and these vectors in Å, which fix the axes x, y and z and all fractional coordinates: a₁ = (6.5135, 0.0015, -0.0028); a₂ = (2.2299, 13.0219, -0.0108); a₃ = (3.2481, 3.9159, 12.7578). The density is that of r²SCAN+rVV10 in VASP at 600 eV, on a 4×2×2 mesh of k-points, and is tabulated on a grid of 120×240×240 points. A Hubbard U − J of 2.2 eV on the d shell of Fe is added, as calculated in VASP for this composition, chosen within the range tried to match HSE06's moment, and the structure is kept as it was relaxed, without a U and with the relaxation's own spins. The spins are in the lowest collinear order that was found for a cell of 42 atoms, with opposed sublattices.

```
       N       E                     dE             d eps       ncg     rms          rms(c)
DAV:   1     0.387120795134E+04    0.38712E+04   -0.14608E+05 18690   0.461E+03
DAV:   2     0.349250492474E+03   -0.35220E+04   -0.33535E+04 18360   0.141E+03
DAV:   3    -0.457698357663E+03   -0.80695E+03   -0.77204E+03 18720   0.448E+02
DAV:   4    -0.619526705751E+03   -0.16183E+03   -0.15845E+03 18720   0.228E+02
DAV:   5    -0.649525296706E+03   -0.29999E+02   -0.29651E+02 18720   0.111E+02
DAV:   6    -0.655297375980E+03   -0.57721E+01   -0.57110E+01 18720   0.498E+01    0.557E+01
DAV:   7    -0.550504151410E+03    0.10479E+03   -0.27319E+02 16650   0.184E+02    0.217E+01
DAV:   8    -0.551456290511E+03   -0.95214E+00   -0.28468E+01 18720   0.555E+01    0.187E+01
DAV:   9    -0.551081126811E+03    0.37516E+00   -0.50579E+00 18480   0.153E+01    0.162E+01
DAV:  10    -0.550679515273E+03    0.40161E+00   -0.97430E+00 16335   0.458E+01    0.483E+00
DAV:  11    -0.550736206663E+03   -0.56691E-01   -0.14559E+00 17805   0.192E+01    0.314E+00
DAV:  12    -0.550735190370E+03    0.10163E-02   -0.19862E-01 18720   0.429E+00    0.261E+00
DAV:  13    -0.550717687232E+03    0.17503E-01   -0.58600E-02 18540   0.330E+00    0.139E+00
DAV:  14    -0.550724206902E+03   -0.65197E-02   -0.36403E-02 17985   0.224E+00    0.582E-01
DAV:  15    -0.550724410768E+03   -0.20387E-03   -0.85901E-03 17610   0.154E+00    0.349E-01
DAV:  16    -0.550724666216E+03   -0.25545E-03   -0.29949E-03 18210   0.541E-01    0.122E-01
DAV:  17    -0.550724710125E+03   -0.43909E-04   -0.40154E-04 17520   0.188E-01    0.111E-01
DAV:  18    -0.550724775104E+03   -0.64979E-04   -0.16410E-04 15555   0.984E-02    0.270E-02
DAV:  19    -0.550724789428E+03   -0.14323E-04   -0.12575E-05  7920   0.743E-02    0.219E-02
DAV:  20    -0.550724780212E+03    0.92158E-05   -0.12086E-05  7980   0.582E-02
   1 F= -.55072478E+03 E0= -.55072478E+03  d E =-.769651E-45  mag=    -0.0000
```

This is critic2's table, with the atoms in order of atomic number. Volumes are in bohr³, each of 0.14818 Å³. The last column has the valence electrons in each basin, and the columns cp, ncp and mult, which label the sites, aren't used. Nor are Pop and Lap, the sums of the whole density and its Laplacian, which the cusps spoil.

```
* Integrated atomic properties
# Integrable properties 1 to 4
# Id   cp   ncp   Name  Z   mult     Volume            Pop             Lap          electrons
  1    1    1      Li   3   --   2.53635174E+01  2.09569307E+00 -1.66588876E-01  2.09508017E+00
  2    2    2      Li   3   --   2.52361195E+01  2.09545237E+00 -3.61753491E-02  2.09568586E+00
  3    3    3      Li   3   --   2.55918107E+01  2.09420078E+00 -9.43706273E-02  2.09401444E+00
  4    4    4      Li   3   --   2.56239016E+01  2.09512752E+00  3.30299527E-01  2.09384881E+00
  5    5    2      Li   3   --   2.52361195E+01  2.09545237E+00 -3.61753491E-02  2.09568586E+00
  6    6    1      Li   3   --   2.53635174E+01  2.09569307E+00 -1.66588876E-01  2.09508017E+00
  7    7    4      Li   3   --   2.56239016E+01  2.09512752E+00  3.30299527E-01  2.09384881E+00
  8    8    3      Li   3   --   2.55918107E+01  2.09420078E+00 -9.43706285E-02  2.09401444E+00
  9    9    5      Fe   26  --   7.00827781E+01  2.42122062E+01  1.08530525E-01  1.45082480E+01
  10   10   6      Fe   26  --   7.00627429E+01  2.40487091E+01 -2.09067471E-01  1.45093234E+01
  11   11   6      Fe   26  --   7.00627429E+01  2.40487091E+01 -2.09067471E-01  1.45093234E+01
  12   12   5      Fe   26  --   7.00827781E+01  2.42122062E+01  1.08530525E-01  1.45082480E+01
  13   13   7      Br   35  --   2.44199132E+02  3.48839702E+01  9.56823552E-01  7.60500339E+00
  14   14   8      Br   35  --   2.41685749E+02  3.48392197E+01 -2.26967976E-01  7.62037160E+00
  15   15   9      Br   35  --   2.25324045E+02  3.41947778E+01 -4.61653233E-02  7.58001275E+00
  16   16   10     Br   35  --   2.39582068E+02  3.47740764E+01  2.40044554E-01  7.58823922E+00
  17   17   11     Br   35  --   2.37823361E+02  3.43520091E+01 -2.87170187E-01  7.60087983E+00
  18   18   12     Br   35  --   2.39414649E+02  3.50255346E+01 -2.22748665E-01  7.62143366E+00
  19   19   10     Br   35  --   2.39582068E+02  3.47740764E+01  2.40044555E-01  7.58823922E+00
  20   20   13     Br   35  --   2.39985492E+02  3.46282652E+01  4.28447642E-02  7.59961684E+00
  21   21   9      Br   35  --   2.25324045E+02  3.41947778E+01 -4.61653232E-02  7.58001275E+00
  22   22   8      Br   35  --   2.41685749E+02  3.48392197E+01 -2.26967977E-01  7.62037160E+00
  23   23   7      Br   35  --   2.44199132E+02  3.48839702E+01  9.56823552E-01  7.60500339E+00
  24   24   14     Br   35  --   2.41495102E+02  3.47258106E+01 -1.29287905E-02  7.60419843E+00
  25   25   15     Br   35  --   2.26724176E+02  3.46577656E+01  2.49963158E-02  7.57954773E+00
  26   26   16     Br   35  --   2.28745010E+02  3.52914946E+01 -1.99216920E-01  7.58049086E+00
  27   27   14     Br   35  --   2.41495102E+02  3.47258106E+01 -1.29287905E-02  7.60419843E+00
  28   28   15     Br   35  --   2.26724176E+02  3.46577656E+01  2.49963158E-02  7.57954773E+00
  29   29   17     Br   35  --   2.25374092E+02  3.45448955E+01 -2.54199232E-01  7.58004144E+00
  30   30   13     Br   35  --   2.39985492E+02  3.46282652E+01  4.28447644E-02  7.59961684E+00
  31   31   18     Br   35  --   2.40516476E+02  3.42841061E+01 -4.18239101E-01  7.61899110E+00
  32   32   19     Br   35  --   2.40225663E+02  3.61834141E+01  7.64496149E-01  7.61811498E+00
  33   33   20     Br   35  --   2.41179165E+02  3.46644709E+01 -3.11590397E-01  7.58973494E+00
  34   34   11     Br   35  --   2.37823361E+02  3.43520091E+01 -2.87170187E-01  7.60087983E+00
  35   35   12     Br   35  --   2.39414649E+02  3.50255346E+01 -2.22748665E-01  7.62143366E+00
  36   36   18     Br   35  --   2.40516476E+02  3.42841061E+01 -4.18239100E-01  7.61899110E+00
  37   37   19     Br   35  --   2.40225663E+02  3.61834141E+01  7.64496149E-01  7.61811498E+00
  38   38   20     Br   35  --   2.41179165E+02  3.46644709E+01 -3.11590397E-01  7.58973494E+00
  39   39   16     Br   35  --   2.28745010E+02  3.52914946E+01 -1.99216920E-01  7.58049086E+00
  40   40   17     Br   35  --   2.25374092E+02  3.45448955E+01 -2.54199232E-01  7.58004144E+00
  41   41   21     Sn   50  --   9.80176715E+01  5.09875581E+01  1.73935283E-02  1.22171231E+01
  42   42   21     Sn   50  --   9.80176715E+01  5.09875581E+01  1.73935286E-02  1.22171231E+01
------------------------------------------------------------------------------------------------
  Sum                            7.30450544E+03  1.18935752E+03 -2.06024354E-10  3.12000001E+02
```

critic2 took 25.6 s, reading the grids included, with 16 threads (Intel(R) Xeon(R) Processor).

The basins hold 311.999 of the cell's 312 valence electrons, and fill 1082.42 of its 1082.42 Å³. An atom's charge is the valence count that the calculation gives it, less the electrons N in its basin. Its radius is that of a sphere of the basin's volume.

The moments are sums of VASP's spin density in soft-edged spheres round the atoms, as large as can be without overlapping (radii Fe 1.11 Å, Br 1.11 Å). They miss the spin between the spheres, so they can lie below VASP's projected moments.

| Site | Atoms | Fractional position | Valence | N | Charge (e) | Volume (Å³) | Radius (Å) | Moment in a sphere (μB) |
| --- | --- | --- | --- | --- | --- | --- | --- | --- |
| Li1 | 2 | 0.742 0.250 0.853 | 3 | 2.095 | +0.905 | 3.76 | 0.96 | 0.00, 0.00 |
| Li2 | 2 | 0.596 0.250 0.147 | 3 | 2.096 | +0.904 | 3.74 | 0.96 | 0.00, 0.00 |
| Li3 | 2 | 0.311 0.250 0.713 | 3 | 2.094 | +0.906 | 3.79 | 0.97 | 0.00, 0.00 |
| Li4 | 2 | 0.025 0.250 0.287 | 3 | 2.094 | +0.906 | 3.80 | 0.97 | 0.00, 0.00 |
| Fe1 | 2 | 0.459 0.250 0.419 | 16 | 14.508 | +1.492 | 10.39 | 1.35 | +4.03, -4.03 |
| Fe2 | 2 | 0.878 0.249 0.582 | 16 | 14.509 | +1.491 | 10.38 | 1.35 | +4.03, -4.03 |
| Sn | 2 | 0.169 0.250 0.000 | 14 | 12.217 | +1.783 | 14.52 | 1.51 | 0.00, 0.00 |
| Br1 | 2 | 0.052 0.372 0.825 | 7 | 7.605 | -0.605 | 36.19 | 2.05 | 0.00, 0.00 |
| Br2 | 2 | 0.657 0.628 0.739 | 7 | 7.620 | -0.620 | 35.81 | 2.04 | -0.13, +0.13 |
| Br3 | 2 | 0.187 0.365 0.532 | 7 | 7.580 | -0.580 | 33.39 | 2.00 | +0.16, -0.16 |
| Br4 | 2 | 0.867 0.128 0.035 | 7 | 7.588 | -0.588 | 35.50 | 2.04 | 0.00, 0.00 |
| Br5 | 2 | 0.087 0.630 0.894 | 7 | 7.601 | -0.601 | 35.24 | 2.03 | 0.00, 0.00 |
| Br6 | 2 | 0.638 0.370 0.671 | 7 | 7.621 | -0.621 | 35.48 | 2.04 | +0.13, -0.13 |
| Br7 | 2 | 0.576 0.872 0.106 | 7 | 7.600 | -0.600 | 35.56 | 2.04 | 0.00, 0.00 |
| Br8 | 2 | 0.287 0.128 0.175 | 7 | 7.604 | -0.604 | 35.79 | 2.04 | 0.00, 0.00 |
| Br9 | 2 | 0.415 0.867 0.402 | 7 | 7.580 | -0.580 | 33.60 | 2.00 | -0.16, +0.16 |
| Br10 | 2 | 0.249 0.634 0.597 | 7 | 7.580 | -0.580 | 33.90 | 2.01 | -0.15, +0.15 |
| Br11 | 2 | 0.852 0.865 0.532 | 7 | 7.580 | -0.580 | 33.40 | 2.00 | -0.16, +0.16 |
| Br12 | 2 | 0.995 0.128 0.740 | 7 | 7.619 | -0.619 | 35.64 | 2.04 | +0.13, -0.13 |
| Br13 | 2 | 0.302 0.872 0.670 | 7 | 7.618 | -0.618 | 35.60 | 2.04 | -0.13, +0.13 |
| Br14 | 2 | 0.471 0.371 0.965 | 7 | 7.590 | -0.590 | 35.74 | 2.04 | 0.00, 0.00 |

For an error bar the charges were found again in r²SCAN+U with lighter settings: 500 eV, a 2×1×1 mesh, a grid of 90×192×192 points and no rVV10.

```
* Integrated atomic properties
# Integrable properties 1 to 4
# Id   cp   ncp   Name  Z   mult     Volume            Pop             Lap          electrons
  1    1    1      Li   3   --   2.56167710E+01  2.09693436E+00 -1.18544480E-01  2.09583546E+00
  2    2    2      Li   3   --   2.54887122E+01  2.09630216E+00  7.85605680E-02  2.09648672E+00
  3    3    3      Li   3   --   2.58453054E+01  2.09873943E+00 -8.14187382E-01  2.09470303E+00
  4    4    4      Li   3   --   2.58735997E+01  2.09507239E+00 -7.65833475E-01  2.09453662E+00
  5    5    2      Li   3   --   2.54887122E+01  2.09630216E+00  7.85605680E-02  2.09648672E+00
  6    6    1      Li   3   --   2.56167710E+01  2.09693436E+00 -1.18544480E-01  2.09583546E+00
  7    7    4      Li   3   --   2.58735997E+01  2.09507239E+00 -7.65833475E-01  2.09453662E+00
  8    8    3      Li   3   --   2.58453054E+01  2.09873943E+00 -8.14187381E-01  2.09470303E+00
  9    9    5      Fe   26  --   6.98086595E+01  2.35655614E+01  5.60392129E-02  1.45005089E+01
  10   10   6      Fe   26  --   6.97877633E+01  2.49958191E+01  6.97659856E-02  1.45015226E+01
  11   11   6      Fe   26  --   6.97877633E+01  2.49958191E+01  6.97659856E-02  1.45015226E+01
  12   12   5      Fe   26  --   6.98086595E+01  2.35655614E+01  5.60392129E-02  1.45005089E+01
  13   13   7      Br   35  --   2.44146894E+02  3.40242972E+01  2.04954546E+00  7.60427872E+00
  14   14   8      Br   35  --   2.41738703E+02  3.58168934E+01  8.04892738E-01  7.62138796E+00
  15   15   9      Br   35  --   2.25331009E+02  4.18460097E+01 -6.48970060E+00  7.58306652E+00
  16   16   10     Br   35  --   2.39346471E+02  3.44647421E+01  1.12893274E+00  7.58632262E+00
  17   17   11     Br   35  --   2.37671043E+02  3.43257972E+01  5.26531069E-01  7.59910325E+00
  18   18   12     Br   35  --   2.39404887E+02  3.48624891E+01 -1.34002681E+00  7.62212886E+00
  19   19   10     Br   35  --   2.39346471E+02  3.44647421E+01  1.12893274E+00  7.58632262E+00
  20   20   13     Br   35  --   2.39839479E+02  3.42977419E+01 -1.15873451E-01  7.59817330E+00
  21   21   9      Br   35  --   2.25331009E+02  4.18460097E+01 -6.48970060E+00  7.58306652E+00
  22   22   8      Br   35  --   2.41738703E+02  3.58168934E+01  8.04892738E-01  7.62138796E+00
  23   23   7      Br   35  --   2.44146894E+02  3.40242972E+01  2.04954546E+00  7.60427872E+00
  24   24   14     Br   35  --   2.41443653E+02  3.41390666E+01  5.99650832E-01  7.60340274E+00
  25   25   15     Br   35  --   2.26763884E+02  3.40321098E+01  7.14996346E-01  7.58348886E+00
  26   26   16     Br   35  --   2.28804197E+02  3.40733088E+01  2.35465803E+00  7.58441884E+00
  27   27   14     Br   35  --   2.41443653E+02  3.41390666E+01  5.99650832E-01  7.60340274E+00
  28   28   15     Br   35  --   2.26763884E+02  3.40321098E+01  7.14996346E-01  7.58348886E+00
  29   29   17     Br   35  --   2.25405024E+02  3.53082521E+01  1.39064095E+00  7.58310026E+00
  30   30   13     Br   35  --   2.39839479E+02  3.42977419E+01 -1.15873451E-01  7.59817330E+00
  31   31   18     Br   35  --   2.40563479E+02  3.41204787E+01  9.75052002E-02  7.61967678E+00
  32   32   19     Br   35  --   2.40228206E+02  3.45185464E+01 -4.71992603E-01  7.61873454E+00
  33   33   20     Br   35  --   2.40960754E+02  3.40080303E+01  1.32800680E+00  7.58809340E+00
  34   34   11     Br   35  --   2.37671043E+02  3.43257972E+01  5.26531069E-01  7.59910325E+00
  35   35   12     Br   35  --   2.39404887E+02  3.48624891E+01 -1.34002681E+00  7.62212886E+00
  36   36   18     Br   35  --   2.40563479E+02  3.41204787E+01  9.75051999E-02  7.61967678E+00
  37   37   19     Br   35  --   2.40228206E+02  3.45185464E+01 -4.71992603E-01  7.61873454E+00
  38   38   20     Br   35  --   2.40960754E+02  3.40080303E+01  1.32800680E+00  7.58809340E+00
  39   39   16     Br   35  --   2.28804197E+02  3.40733088E+01  2.35465803E+00  7.58441884E+00
  40   40   17     Br   35  --   2.25405024E+02  3.53082521E+01  1.39064095E+00  7.58310026E+00
  41   41   21     Sn   50  --   9.81842297E+01  5.61870079E+01 -1.08356713E+00  1.22210244E+01
  42   42   21     Sn   50  --   9.81842297E+01  5.61870079E+01 -1.08356714E+00  1.22210244E+01
------------------------------------------------------------------------------------------------
  Sum                            7.30450544E+03  1.20594640E+03 -4.43018955E-11  3.11999989E+02
```

Then they were found with those settings in the hybrid HSE06, with no U.

```
       N       E                     dE             d eps       ncg     rms          rms(c)
DAV:   1    -0.197011568870E+03   -0.19701E+03   -0.52467E+00  2100   0.179E+01    0.202E+00
DAV:   2    -0.197049403258E+03   -0.37834E-01   -0.36256E-01  2760   0.508E+00    0.151E+00
DAV:   3    -0.197043412026E+03    0.59912E-02   -0.18618E-02  2670   0.167E+00    0.107E+00
DAV:   4    -0.197038956642E+03    0.44554E-02   -0.80181E-03  2040   0.498E-01    0.754E-01
DAV:   5    -0.197037932668E+03    0.10240E-02   -0.50424E-03  1800   0.440E-01    0.540E-01
DAV:   6    -0.197038086716E+03   -0.15405E-03   -0.24136E-03  1260   0.271E-01    0.403E-01
DAV:   7    -0.197038176076E+03   -0.89360E-04   -0.51690E-04  1020   0.377E-01    0.298E-01
DAV:   8    -0.197038289255E+03   -0.11318E-03   -0.73210E-04  1140   0.259E-01    0.216E-01
DAV:   9    -0.197038387757E+03   -0.98502E-04   -0.42045E-04  1080   0.302E-01    0.159E-01
DAV:  10    -0.197038469800E+03   -0.82043E-04   -0.43973E-04  1020   0.249E-01    0.118E-01
DAV:  11    -0.197038536575E+03   -0.66775E-04   -0.36988E-04  1080   0.307E-01    0.872E-02
DAV:  12    -0.197038595953E+03   -0.59379E-04   -0.35372E-04  1020   0.235E-01    0.648E-02
DAV:  13    -0.197038643684E+03   -0.47730E-04   -0.29396E-04  1080   0.269E-01    0.475E-02
DAV:  14    -0.197038682515E+03   -0.38831E-04   -0.24980E-04  1020   0.211E-01
   1 F= -.19703868E+03 E0= -.19703868E+03  d E =-.265459E-12  mag=    -0.0000
```

```
* Integrated atomic properties
# Integrable properties 1 to 4
# Id   cp   ncp   Name  Z   mult     Volume            Pop             Lap          electrons
  1    1    1      Li   3   --   2.60051918E+01  2.10439218E+00 -5.49981801E-02  2.10327112E+00
  2    2    2      Li   3   --   2.58720034E+01  2.10375763E+00  7.33551164E-02  2.10392394E+00
  3    3    3      Li   3   --   2.62416686E+01  2.10621644E+00 -7.99999521E-01  2.10210809E+00
  4    4    4      Li   3   --   2.62728671E+01  2.10254689E+00 -7.93390683E-01  2.10192929E+00
  5    5    2      Li   3   --   2.58719140E+01  2.10375364E+00  7.33535113E-02  2.10392423E+00
  6    6    1      Li   3   --   2.60052032E+01  2.10439697E+00 -5.50334871E-02  2.10327371E+00
  7    7    4      Li   3   --   2.62728504E+01  2.10255290E+00 -7.93295613E-01  2.10193402E+00
  8    8    3      Li   3   --   2.62416667E+01  2.10622077E+00 -8.00045098E-01  2.10211218E+00
  9    9    5      Fe   26  --   7.04511343E+01  2.35719301E+01  6.76322514E-02  1.45056536E+01
  10   10   6      Fe   26  --   7.04289645E+01  2.50021216E+01  1.00713780E-01  1.45066804E+01
  11   11   6      Fe   26  --   7.04295079E+01  2.50021448E+01  1.00700791E-01  1.45066924E+01
  12   12   5      Fe   26  --   7.04517707E+01  2.35719513E+01  6.76254044E-02  1.45056686E+01
  13   13   7      Br   35  --   2.44104953E+02  3.40248861E+01  1.96479773E+00  7.60515463E+00
  14   14   8      Br   35  --   2.41442385E+02  3.58119292E+01  7.67552353E-01  7.61701859E+00
  15   15   9      Br   35  --   2.25050825E+02  4.18438378E+01 -5.92303990E+00  7.58014324E+00
  16   16   10     Br   35  --   2.39295473E+02  3.44644234E+01  1.05616214E+00  7.58660453E+00
  17   17   11     Br   35  --   2.37576509E+02  3.43255434E+01  4.97577435E-01  7.59944351E+00
  18   18   12     Br   35  --   2.39087639E+02  3.48572724E+01 -1.24327631E+00  7.61743031E+00
  19   19   10     Br   35  --   2.39295474E+02  3.44644258E+01  1.05622849E+00  7.58660242E+00
  20   20   13     Br   35  --   2.39765115E+02  3.42980233E+01 -1.36673591E-01  7.59889108E+00
  21   21   9      Br   35  --   2.25050433E+02  4.18438343E+01 -5.92273198E+00  7.58013665E+00
  22   22   8      Br   35  --   2.41442807E+02  3.58119264E+01  7.67484855E-01  7.61702002E+00
  23   23   7      Br   35  --   2.44105064E+02  3.40248891E+01  1.96466308E+00  7.60515329E+00
  24   24   14     Br   35  --   2.41378414E+02  3.41397589E+01  5.12574777E-01  7.60444067E+00
  25   25   15     Br   35  --   2.26484641E+02  3.40299207E+01  6.35830384E-01  7.58061484E+00
  26   26   16     Br   35  --   2.28551497E+02  3.40712760E+01  2.18356488E+00  7.58161735E+00
  27   27   14     Br   35  --   2.41378585E+02  3.41397598E+01  5.12371325E-01  7.60443973E+00
  28   28   15     Br   35  --   2.26484796E+02  3.40299229E+01  6.35817184E-01  7.58062025E+00
  29   29   17     Br   35  --   2.25137665E+02  3.53060498E+01  1.12768539E+00  7.58018191E+00
  30   30   13     Br   35  --   2.39765101E+02  3.42980227E+01 -1.36690802E-01  7.59889389E+00
  31   31   18     Br   35  --   2.40266482E+02  3.41151670E+01  5.46939979E-02  7.61506733E+00
  32   32   19     Br   35  --   2.39932225E+02  3.45135641E+01 -3.90238715E-01  7.61422103E+00
  33   33   20     Br   35  --   2.40913251E+02  3.40080276E+01  1.36147996E+00  7.58859382E+00
  34   34   11     Br   35  --   2.37576178E+02  3.43255506E+01  4.97622397E-01  7.59944263E+00
  35   35   12     Br   35  --   2.39087447E+02  3.48572725E+01 -1.24328712E+00  7.61742787E+00
  36   36   18     Br   35  --   2.40266255E+02  3.41151679E+01  5.47027487E-02  7.61506916E+00
  37   37   19     Br   35  --   2.39932522E+02  3.45135634E+01 -3.90153524E-01  7.61422323E+00
  38   38   20     Br   35  --   2.40913311E+02  3.40080270E+01  1.36151777E+00  7.58859322E+00
  39   39   16     Br   35  --   2.28551496E+02  3.40712783E+01  2.18350306E+00  7.58161996E+00
  40   40   17     Br   35  --   2.25137946E+02  3.53060547E+01  1.12751046E+00  7.58018832E+00
  41   41   21     Sn   50  --   9.79931684E+01  5.61726657E+01 -1.06194117E+00  1.22069831E+01
  42   42   21     Sn   50  --   9.79930424E+01  5.61726554E+01 -1.06192557E+00  1.22069807E+01
------------------------------------------------------------------------------------------------
  Sum                            7.30450544E+03  1.20594668E+03 -6.51849685E-11  3.11999989E+02
```

The error bar is the root of the sum of the squares of the two changes in each element's mean. It covers the settings and the choice between these two functionals, and not the choice of how to divide space.

| Element | First run (e) | Lighter settings (e) | HSE06 (e) | ± |
| --- | --- | --- | --- | --- |
| Li | +0.905 | +0.905 | +0.897 | 0.007 |
| Fe | +1.491 | +1.499 | +1.494 | 0.009 |
| Sn | +1.783 | +1.779 | +1.793 | 0.015 |
| Br | -0.599 | -0.600 | -0.598 | 0.002 |

Hirshfeld's rule divides space otherwise. It shares the density at each point among the atoms in proportion to their free, neutral densities, and usually gives smaller charges. Here it was applied to the smooth valence density of the first run.

```
* Integrated atomic properties
# Integrable properties 1 to 4
# Id   cp   ncp   Name  Z   mult     Volume            Pop             Lap          electrons
  1    1    1      Li   3   --   1.02619845E+02  2.94945017E+00  1.81025955E+00  2.91957776E+00
  2    2    2      Li   3   --   1.02377865E+02  2.94987128E+00  1.81142253E+00  2.92059502E+00
  3    3    3      Li   3   --   1.04514296E+02  2.94919949E+00  1.82984562E+00  2.92075360E+00
  4    4    4      Li   3   --   1.04400600E+02  2.94999946E+00  1.83385312E+00  2.92049487E+00
  5    5    2      Li   3   --   1.02377865E+02  2.94987128E+00  1.81142253E+00  2.92059502E+00
  6    6    1      Li   3   --   1.02619845E+02  2.94945017E+00  1.81025955E+00  2.91957776E+00
  7    7    4      Li   3   --   1.04400600E+02  2.94999946E+00  1.83385312E+00  2.92049487E+00
  8    8    3      Li   3   --   1.04514296E+02  2.94919949E+00  1.82984562E+00  2.92075360E+00
  9    9    5      Fe   26  --   1.32662960E+02  2.53865400E+01  1.53836467E+00  1.56398855E+01
  10   10   6      Fe   26  --   1.32942418E+02  2.52234637E+01  1.53354388E+00  1.56413363E+01
  11   11   6      Fe   26  --   1.32942418E+02  2.52234637E+01  1.53354388E+00  1.56413363E+01
  12   12   5      Fe   26  --   1.32662960E+02  2.53865400E+01  1.53836467E+00  1.56398855E+01
  13   13   7      Br   35  --   2.04374906E+02  3.43683559E+01 -9.43622288E-01  7.10360893E+00
  14   14   8      Br   35  --   2.02641701E+02  3.43243733E+01 -8.72621768E-01  7.12412357E+00
  15   15   9      Br   35  --   1.93965657E+02  3.36931225E+01 -8.15806945E-01  7.09505481E+00
  16   16   10     Br   35  --   2.01451454E+02  3.42682796E+01 -9.21270651E-01  7.09622475E+00
  17   17   11     Br   35  --   2.00520445E+02  3.38402204E+01 -9.27410200E-01  7.10362528E+00
  18   18   12     Br   35  --   2.01888591E+02  3.45151985E+01 -8.58120209E-01  7.12979943E+00
  19   19   10     Br   35  --   2.01451454E+02  3.42682796E+01 -9.21270651E-01  7.09622475E+00
  20   20   13     Br   35  --   2.01224698E+02  3.41161942E+01 -9.34409352E-01  7.10175635E+00
  21   21   9      Br   35  --   1.93965657E+02  3.36931225E+01 -8.15806945E-01  7.09505481E+00
  22   22   8      Br   35  --   2.02641701E+02  3.43243733E+01 -8.72621768E-01  7.12412357E+00
  23   23   7      Br   35  --   2.04374906E+02  3.43683559E+01 -9.43622288E-01  7.10360893E+00
  24   24   14     Br   35  --   2.02218107E+02  3.42127503E+01 -9.38254601E-01  7.10529311E+00
  25   25   15     Br   35  --   1.94029393E+02  3.41544276E+01 -8.25897529E-01  7.09271777E+00
  26   26   16     Br   35  --   1.95939801E+02  3.47864538E+01 -8.32777864E-01  7.09203703E+00
  27   27   14     Br   35  --   2.02218107E+02  3.42127503E+01 -9.38254601E-01  7.10529311E+00
  28   28   15     Br   35  --   1.94029393E+02  3.41544276E+01 -8.25897529E-01  7.09271777E+00
  29   29   17     Br   35  --   1.93789698E+02  3.40422264E+01 -8.18280593E-01  7.09414387E+00
  30   30   13     Br   35  --   2.01224698E+02  3.41161942E+01 -9.34409352E-01  7.10175635E+00
  31   31   18     Br   35  --   2.01818865E+02  3.37705273E+01 -8.63286122E-01  7.12412179E+00
  32   32   19     Br   35  --   2.02151078E+02  3.56743121E+01 -8.63565886E-01  7.12759852E+00
  33   33   20     Br   35  --   2.02658257E+02  3.41567767E+01 -9.28215132E-01  7.09579975E+00
  34   34   11     Br   35  --   2.00520445E+02  3.38402204E+01 -9.27410200E-01  7.10362528E+00
  35   35   12     Br   35  --   2.01888591E+02  3.45151985E+01 -8.58120209E-01  7.12979943E+00
  36   36   18     Br   35  --   2.01818865E+02  3.37705273E+01 -8.63286122E-01  7.12412179E+00
  37   37   19     Br   35  --   2.02151078E+02  3.56743121E+01 -8.63565886E-01  7.12759852E+00
  38   38   20     Br   35  --   2.02658257E+02  3.41567767E+01 -9.28215132E-01  7.09579975E+00
  39   39   16     Br   35  --   1.95939801E+02  3.47864538E+01 -8.32777864E-01  7.09203703E+00
  40   40   17     Br   35  --   1.93789698E+02  3.40422264E+01 -8.18280593E-01  7.09414387E+00
  41   41   21     Sn   50  --   1.74062085E+02  5.23470147E+01  1.98624977E+00  1.35514524E+01
  42   42   21     Sn   50  --   1.74062085E+02  5.23470147E+01  1.98624977E+00  1.35514524E+01
------------------------------------------------------------------------------------------------
  Sum                            7.30450544E+03  1.18935752E+03 -7.59916574E-11  3.12000001E+02
```

critic2 took 47.5 s, reading the grids included, with 16 threads (Intel(R) Xeon(R) Processor).

| Element | Valence | Mean N | Hirshfeld charge (e) | Bader charge (e) |
| --- | --- | --- | --- | --- |
| Li | 3 | 2.920 | +0.080 | +0.905 |
| Fe | 16 | 15.641 | +0.359 | +1.491 |
| Sn | 14 | 13.552 | +0.448 | +1.783 |
| Br | 7 | 7.106 | -0.106 | -0.599 |

The nominal charges are oxidation states that were assumed with the composition, and not calculated, so they need not be this structure's. Against them the mean Bader charges are Li +0.91 for +1 (91%), Fe +1.49 for +3 (50%), Sn +1.78 for +4 (45%) and Br -0.60 for -1 (60%).

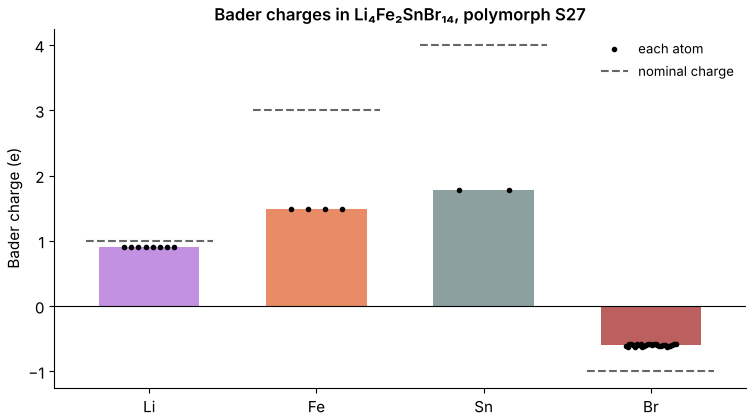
The Bader charge of each atom (dots) and each element's mean (bars), with the assumed nominal charges (dashed).

Neighbours are pairs with no third atom in the sphere that they span, and within 1.2 times either atom's nearest distance, with each distance scaled by the two covalent radii. A contact with under a fifth of the density of the densest one between the same elements is left out, as is one whose line dips twice. Along each pair's straight line the density of all electrons was interpolated, and its least value found. That lies close to the bond critical point of an unbent bond. It is low where closed shells touch, and higher where electrons are shared. Its place divides the distance into two radii.

| Pair | Distance (Å) | In the cell | Least density (e/Å³) | First radius (Å) | Second radius (Å) |
| --- | --- | --- | --- | --- | --- |
| Sn–Br4 | 2.607 | 2 | 0.436 | 1.20 | 1.41 |
| Sn–Br14 | 2.611 | 2 | 0.433 | 1.20 | 1.41 |
| Sn–Br5 | 2.623 | 2 | 0.422 | 1.21 | 1.42 |
| Sn–Br7 | 2.627 | 2 | 0.419 | 1.21 | 1.42 |
| Sn–Br8 | 2.632 | 2 | 0.414 | 1.21 | 1.42 |
| Sn–Br1 | 2.633 | 2 | 0.414 | 1.21 | 1.42 |
| Fe2–Br12 | 2.446 | 2 | 0.460 | 1.10 | 1.35 |
| Fe1–Br13 | 2.447 | 2 | 0.459 | 1.10 | 1.35 |
| Fe2–Br6 | 2.449 | 2 | 0.458 | 1.10 | 1.35 |
| Fe1–Br2 | 2.451 | 2 | 0.455 | 1.10 | 1.35 |
| Fe1–Br10 | 2.567 | 2 | 0.359 | 1.13 | 1.44 |
| Fe2–Br9 | 2.567 | 2 | 0.359 | 1.13 | 1.44 |
| Fe1–Br11 | 2.569 | 2 | 0.358 | 1.13 | 1.44 |
| Fe2–Br3 | 2.569 | 2 | 0.358 | 1.13 | 1.44 |
| Fe2–Br11 | 2.675 | 2 | 0.289 | 1.18 | 1.50 |
| Fe1–Br3 | 2.678 | 2 | 0.287 | 1.18 | 1.50 |
| Fe1–Br9 | 2.683 | 2 | 0.284 | 1.18 | 1.50 |
| Fe2–Br10 | 2.686 | 2 | 0.283 | 1.18 | 1.50 |
| Li2–Br5 | 2.668 | 2 | 0.079 | 0.85 | 1.81 |
| Li2–Br8 | 2.670 | 2 | 0.079 | 0.85 | 1.82 |
| Li4–Br5 | 2.675 | 2 | 0.078 | 0.86 | 1.82 |
| Li1–Br1 | 2.676 | 2 | 0.078 | 0.86 | 1.82 |
| Li1–Br6 | 2.677 | 2 | 0.077 | 0.86 | 1.82 |
| Li2–Br13 | 2.677 | 2 | 0.077 | 0.86 | 1.82 |
| Li1–Br7 | 2.683 | 2 | 0.076 | 0.86 | 1.82 |
| Li2–Br2 | 2.686 | 2 | 0.075 | 0.86 | 1.83 |
| Li1–Br12 | 2.689 | 2 | 0.075 | 0.86 | 1.83 |
| Li3–Br7 | 2.692 | 2 | 0.075 | 0.86 | 1.83 |
| Li3–Br1 | 2.693 | 2 | 0.075 | 0.86 | 1.83 |
| Li4–Br11 | 2.695 | 2 | 0.074 | 0.86 | 1.83 |
| Li3–Br3 | 2.698 | 2 | 0.073 | 0.86 | 1.83 |
| Li4–Br8 | 2.705 | 2 | 0.073 | 0.87 | 1.84 |
| Li3–Br12 | 2.709 | 2 | 0.072 | 0.87 | 1.84 |
| Li4–Br10 | 2.710 | 2 | 0.071 | 0.87 | 1.84 |
| Li3–Br6 | 2.712 | 2 | 0.071 | 0.87 | 1.84 |
| Li4–Br2 | 2.714 | 2 | 0.071 | 0.87 | 1.85 |
| Li3–Br9 | 2.719 | 2 | 0.070 | 0.87 | 1.85 |
| Li2–Br4 | 2.721 | 2 | 0.070 | 0.87 | 1.85 |
| Li1–Br14 | 2.724 | 2 | 0.070 | 0.87 | 1.85 |
| Li2–Br14 | 2.726 | 2 | 0.069 | 0.87 | 1.85 |
| Li1–Br4 | 2.729 | 2 | 0.069 | 0.87 | 1.86 |
| Li4–Br13 | 2.731 | 2 | 0.068 | 0.87 | 1.86 |

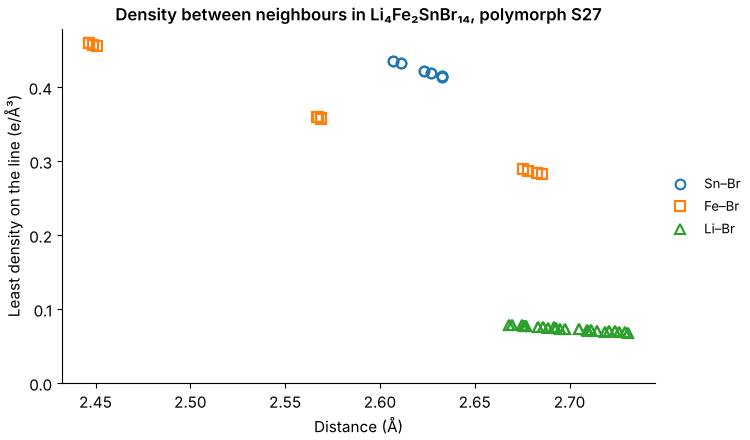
The least electron density on the straight line between each pair of neighbours, against their distance.

This is the density in e/Å³ along the densest contact of each pair of elements, against the share of the way from the first atom to the second.

| Share | Sn–Br, 2.61 Å | Fe–Br, 2.45 Å | Li–Br, 2.67 Å |
| --- | --- | --- | --- |
| 0.15 | 23.1 | 19.2 | 1.41 |
| 0.20 | 10.8 | 8.62 | 0.417 |
| 0.25 | 4.14 | 3.45 | 0.146 |
| 0.30 | 1.65 | 1.47 | 0.083 |
| 0.35 | 0.796 | 0.748 | 0.0839 |
| 0.40 | 0.514 | 0.508 | 0.111 |
| 0.45 | 0.439 | 0.46 | 0.16 |
| 0.50 | 0.454 | 0.505 | 0.237 |
| 0.55 | 0.534 | 0.618 | 0.358 |
| 0.60 | 0.682 | 0.801 | 0.542 |
| 0.65 | 0.908 | 1.06 | 0.814 |
| 0.70 | 1.24 | 1.44 | 1.2 |
| 0.75 | 1.85 | 2.27 | 1.82 |
| 0.80 | 4.18 | 5.68 | 3.85 |
| 0.85 | 17.2 | 23.1 | 15.4 |

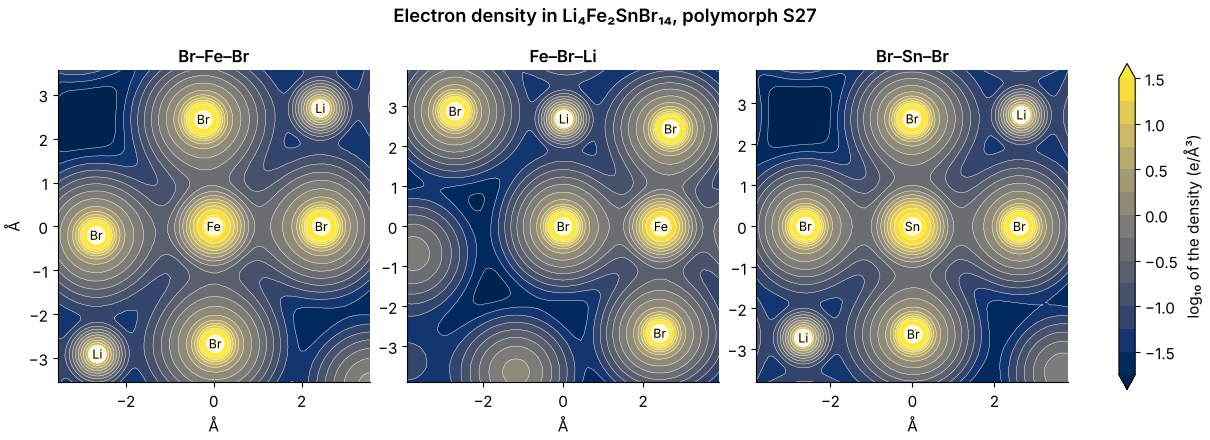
The density of all electrons in planes through Br–Fe–Br, Fe–Br–Li and Br–Sn–Br, with contours a quarter of a decade apart. Atoms within 0.35 Å of a plane are labelled.

VASP averages an electron's electrostatic energy in the smooth density over a small sphere round each nucleus. Between atoms of one element, a lower energy tends to bind the core electrons more tightly. It isn't a core level, which also feels exchange and correlation, and the true shape of the atom's own shells inside its sphere. So calculated core levels can split by more or less. These are VASP's values in eV, with the atoms in order of atomic number.

```
 average (electrostatic) potential at core
       1 -44.0640       2 -44.0338       3 -44.1816       4 -44.1888       5 -44.0338
       6 -44.0640       7 -44.1888       8 -44.1816       9 -97.6625      10 -97.6466
      11 -97.6466      12 -97.6625      13 -68.6488      14 -68.4888      15 -68.8678
      16 -68.6231      17 -68.6400      18 -68.4873      19 -68.6231      20 -68.6540
      21 -68.8678      22 -68.4888      23 -68.6488      24 -68.6424      25 -68.8742
      26 -68.8669      27 -68.6424      28 -68.8742      29 -68.8755      30 -68.6540
      31 -68.4870      32 -68.4955      33 -68.6338      34 -68.6400      35 -68.4873
      36 -68.4870      37 -68.4955      38 -68.6338      39 -68.8669      40 -68.8755
      41 -85.7191      42 -85.7191
```

| Site | Energy at the core (eV) | Below the element's mean (eV) | Madelung potential of the Bader charges (V) | Of the nominal charges (V) |
| --- | --- | --- | --- | --- |
| Li1 | -44.064 | -0.05 | -6.71 | -8.48 |
| Li2 | -44.034 | -0.08 | -6.74 | -8.56 |
| Li3 | -44.182 | +0.06 | -6.61 | -8.00 |
| Li4 | -44.189 | +0.07 | -6.60 | -7.98 |
| Fe1 | -97.662 | +0.01 | -10.72 | -20.61 |
| Fe2 | -97.647 | -0.01 | -10.70 | -20.60 |
| Sn | -85.719 | 0.00 | -12.15 | -26.47 |
| Br1 | -68.649 | -0.01 | +5.82 | +9.52 |
| Br2 | -68.489 | -0.17 | +5.84 | +9.04 |
| Br3 | -68.868 | +0.20 | +6.06 | +11.36 |
| Br4 | -68.623 | -0.04 | +5.69 | +9.59 |
| Br5 | -68.640 | -0.02 | +5.90 | +9.80 |
| Br6 | -68.487 | -0.18 | +5.94 | +9.42 |
| Br7 | -68.654 | -0.01 | +5.79 | +9.53 |
| Br8 | -68.642 | -0.02 | +5.80 | +9.49 |
| Br9 | -68.874 | +0.21 | +5.99 | +11.13 |
| Br10 | -68.867 | +0.20 | +6.01 | +11.14 |
| Br11 | -68.876 | +0.21 | +6.07 | +11.36 |
| Br12 | -68.487 | -0.18 | +5.89 | +9.20 |
| Br13 | -68.496 | -0.17 | +5.90 | +9.36 |
| Br14 | -68.634 | -0.03 | +5.66 | +9.46 |

The Madelung potentials are Ewald sums over point charges at the other nuclei. A higher one binds electrons more tightly, but it leaves out the atom's own charge and the shapes of its neighbours, so it need not follow small shifts. Their energy, E = ½ Σ qV, is -3.03 eV per atom with the Bader charges and -9.57 with the nominal ones.

## Thermal expansion and heat capacity of polymorph S27

The phonons here are calculated in the learned interatomic potential that was used for the structure search.

A harmonic crystal doesn't expand. A real one does because its frequencies change with strain, so that straining it can lower the phonons' free energy at the cost of some elastic energy. Two routes are taken. The first expands to first order about the static structure, which gives every direction. The second finds the least of the free energy over several volumes, which also gives the bulk modulus against temperature, but it keeps the static shape of the cell at each volume. Neither includes the change of frequency that the phonons' own amplitudes bring.

### Polymorph S27

The structure (P-1, 42 atoms) was taken from DFT and relaxed again in the learned potential, since phonons need a structure at rest in the forces that are used. Its volume went from 25.772 to 25.303 Å³ per atom, a change of −1.8%, and the furthest that an atom moved within the cell was 0.026 Å. The conventional cell is then a = 6.480, b = 13.115 and c = 13.657 Å, with α = 71.3°, β = 76.3° and γ = 80.3°.

The force constants come from moving each of the 42 atoms of the primitive cell by ±0.02 Å along three axes, in a supercell of 294 atoms whose shortest repeat is 19.9 Å. On a mesh of 12×6×6 wave vectors, which avoids Γ, the frequencies reach 9.61 THz and average 4.30 THz. The lowest is 0.06 THz, so none is imaginary.

The mesh's modes are spread as follows, per atom of the crystal. Each mode is divided among the elements by their shares of its kinetic energy.

| Frequency (THz) | All | Li | Fe | Br | Sn |
| --- | --- | --- | --- | --- | --- |
| 0.00 to 0.32 | 0.0024 | 0.0000 | 0.0002 | 0.0020 | 0.0002 |
| 0.32 to 0.64 | 0.0163 | 0.0003 | 0.0013 | 0.0132 | 0.0014 |
| 0.64 to 0.96 | 0.0442 | 0.0008 | 0.0037 | 0.0358 | 0.0039 |
| 0.96 to 1.28 | 0.0952 | 0.0017 | 0.0075 | 0.0769 | 0.0092 |
| 1.28 to 1.60 | 0.1211 | 0.0020 | 0.0105 | 0.0972 | 0.0115 |
| 1.60 to 1.92 | 0.1623 | 0.0030 | 0.0110 | 0.1388 | 0.0094 |
| 1.92 to 2.24 | 0.1484 | 0.0028 | 0.0082 | 0.1334 | 0.0040 |
| 2.24 to 2.56 | 0.2295 | 0.0037 | 0.0169 | 0.2064 | 0.0025 |
| 2.56 to 2.88 | 0.2046 | 0.0029 | 0.0082 | 0.1915 | 0.0020 |
| 2.88 to 3.20 | 0.1567 | 0.0025 | 0.0115 | 0.1391 | 0.0037 |
| 3.20 to 3.52 | 0.2076 | 0.0035 | 0.0089 | 0.1791 | 0.0161 |
| 3.52 to 3.84 | 0.2715 | 0.0029 | 0.0118 | 0.2482 | 0.0086 |
| 3.84 to 4.16 | 0.1021 | 0.0012 | 0.0076 | 0.0930 | 0.0003 |
| 4.16 to 4.49 | 0.0400 | 0.0021 | 0.0003 | 0.0376 | 0.0000 |
| 4.49 to 4.81 | 0.0841 | 0.0056 | 0.0066 | 0.0719 | 0.0001 |
| 4.81 to 5.13 | 0.0651 | 0.0029 | 0.0087 | 0.0535 | 0.0001 |
| 5.13 to 5.45 | 0.0534 | 0.0111 | 0.0150 | 0.0270 | 0.0003 |
| 5.45 to 5.77 | 0.1461 | 0.0268 | 0.0242 | 0.0935 | 0.0015 |
| 5.77 to 6.09 | 0.1097 | 0.0416 | 0.0162 | 0.0393 | 0.0126 |
| 6.09 to 6.41 | 0.1185 | 0.0482 | 0.0140 | 0.0370 | 0.0194 |
| 6.41 to 6.73 | 0.0850 | 0.0342 | 0.0171 | 0.0235 | 0.0102 |
| 6.73 to 7.05 | 0.0484 | 0.0249 | 0.0085 | 0.0109 | 0.0041 |
| 7.05 to 7.37 | 0.0793 | 0.0547 | 0.0105 | 0.0109 | 0.0031 |
| 7.37 to 7.69 | 0.0526 | 0.0351 | 0.0083 | 0.0070 | 0.0022 |
| 7.69 to 8.01 | 0.0445 | 0.0299 | 0.0078 | 0.0053 | 0.0016 |
| 8.01 to 8.33 | 0.0854 | 0.0563 | 0.0167 | 0.0094 | 0.0030 |
| 8.33 to 8.65 | 0.0882 | 0.0613 | 0.0139 | 0.0089 | 0.0041 |
| 8.65 to 8.97 | 0.0691 | 0.0513 | 0.0081 | 0.0058 | 0.0039 |
| 8.97 to 9.29 | 0.0400 | 0.0329 | 0.0018 | 0.0025 | 0.0028 |
| 9.29 to 9.61 | 0.0288 | 0.0253 | 0.0009 | 0.0015 | 0.0010 |

#### Heat capacity and entropy

With x = hν/kT, a mode adds k·x²eˣ/(eˣ − 1)² to the heat capacity, k[x/(eˣ − 1) − ln(1 − e⁻ˣ)] to the entropy, and hν/2 + kT ln(1 − e⁻ˣ) to the free energy. These are averaged over the mesh, and given per atom. The mean square frequency is 23.82 THz², which corresponds to a Debye temperature of (h/k)·√(5⟨ν²⟩/3) = 302 K.

| T (K) | Free energy (meV) | Energy (meV) | Entropy (k) | Cv (k) | Cv (J/(g K)) |
| --- | --- | --- | --- | --- | --- |
| 0 | 26.68 | 26.68 | 0.0000 | 0.0000 | 0.0000 |
| 30 | 26.46 | 27.18 | 0.2773 | 0.5852 | 0.0742 |
| 40 | 26.14 | 27.82 | 0.4894 | 0.9003 | 0.1142 |
| 50 | 25.62 | 28.72 | 0.7214 | 1.1833 | 0.1501 |
| 75 | 23.42 | 31.90 | 1.3124 | 1.7342 | 0.2199 |
| 100 | 19.99 | 36.06 | 1.8654 | 2.1021 | 0.2666 |
| 125 | 15.43 | 40.87 | 2.3624 | 2.3446 | 0.2973 |
| 150 | 9.85 | 46.11 | 2.8051 | 2.5069 | 0.3179 |
| 200 | −3.91 | 57.37 | 3.5556 | 2.6974 | 0.3421 |
| 250 | −20.59 | 69.23 | 4.1693 | 2.7977 | 0.3548 |
| 300 | −39.70 | 81.42 | 4.6850 | 2.8560 | 0.3622 |
| 350 | −60.86 | 93.81 | 5.1282 | 2.8926 | 0.3668 |
| 400 | −83.81 | 106.33 | 5.5162 | 2.9169 | 0.3699 |
| 450 | −108.33 | 118.93 | 5.8608 | 2.9339 | 0.3721 |
| 500 | −134.27 | 131.60 | 6.1705 | 2.9462 | 0.3736 |
| 600 | −189.83 | 157.07 | 6.7093 | 2.9623 | 0.3757 |
| 700 | −249.66 | 182.64 | 7.1667 | 2.9722 | 0.3769 |
| 800 | −313.17 | 208.28 | 7.5640 | 2.9786 | 0.3777 |
| 900 | −379.90 | 233.97 | 7.9151 | 2.9831 | 0.3783 |
| 1000 | −449.48 | 259.69 | 8.2296 | 2.9862 | 0.3787 |

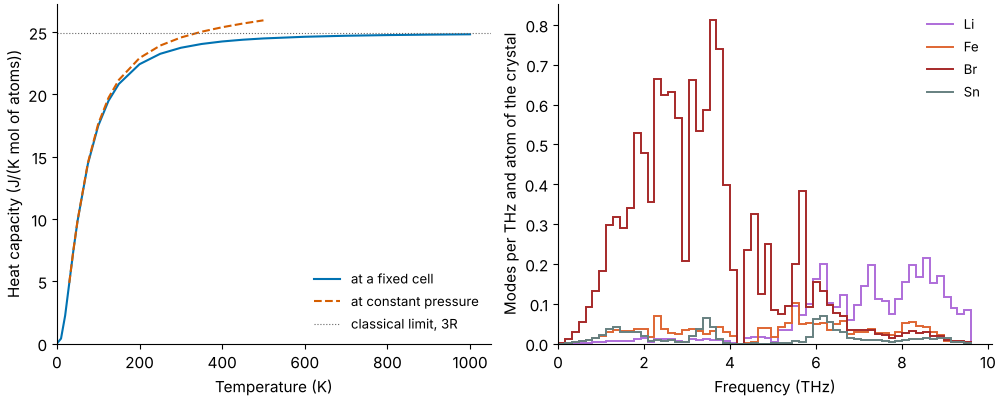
The lattice's heat capacity in S27 (left), and the density of the phonons from which it comes, divided among the elements by their shares of each mode's kinetic energy (right). The curve at constant pressure ends before the strain from warming passes 1.7% in the mean or 3% in one direction.

#### Stiffness

The cell was strained by ±0.6% in each of the six Voigt directions, with shears as engineering strains, and its atoms were relaxed each time. x, y and z are the Cartesian axes in which the conventional cell's unit vectors are a = (1.000, 0.000, 0.000), b = (0.169, 0.986, 0.000), c = (0.237, 0.285, 0.929). Stresses are in GPa, and positive in tension.

| Strain | xx | yy | zz | yz | xz | xy | Energy (meV/atom) | Largest shift (Å) |
| --- | --- | --- | --- | --- | --- | --- | --- | --- |
| +xx | 0.315 | 0.038 | 0.082 | 0.014 | 0.001 | −0.002 | 0.153 | 0.011 |
| −xx | −0.331 | −0.040 | −0.086 | −0.015 | −0.001 | 0.001 | 0.158 | 0.011 |
| +yy | 0.037 | 0.133 | 0.051 | −0.008 | 0.000 | −0.002 | 0.066 | 0.009 |
| −yy | −0.041 | −0.148 | −0.054 | 0.008 | −0.001 | 0.002 | 0.071 | 0.009 |
| +zz | 0.083 | 0.051 | 0.242 | 0.044 | −0.001 | 0.003 | 0.118 | 0.011 |
| −zz | −0.086 | −0.054 | −0.255 | −0.047 | 0.001 | −0.002 | 0.122 | 0.011 |
| +yz | 0.014 | −0.009 | 0.044 | 0.051 | 0.002 | 0.000 | 0.026 | 0.008 |
| −yz | −0.015 | 0.007 | −0.047 | −0.049 | −0.002 | 0.000 | 0.026 | 0.008 |
| +xz | −0.001 | 0.000 | −0.002 | 0.001 | 0.104 | 0.022 | 0.052 | 0.007 |
| −xz | −0.003 | −0.001 | 0.000 | −0.002 | −0.104 | −0.022 | 0.052 | 0.007 |
| +xy | −0.002 | −0.003 | 0.002 | 0.000 | 0.022 | 0.037 | 0.020 | 0.009 |
| −xy | 0.001 | 0.000 | −0.003 | 0.001 | −0.022 | −0.037 | 0.020 | 0.009 |

Each column of the stiffness is the difference between two such stresses over 0.012. So C₁₁ = (0.315 − (−0.331))/0.012 = 53.9 GPa. Making the matrix symmetric and giving it the relaxed structure's symmetry changes no entry by more than 0.1 GPa.

| C (GPa) | xx | yy | zz | yz | xz | xy |
| --- | --- | --- | --- | --- | --- | --- |
| xx | 53.9 | 6.5 | 14.1 | 2.5 | 0.2 | −0.2 |
| yy | 6.5 | 23.4 | 8.7 | −1.3 | 0.1 | −0.3 |
| zz | 14.1 | 8.7 | 41.4 | 7.6 | −0.1 | 0.4 |
| yz | 2.5 | −1.3 | 7.6 | 8.4 | 0.3 | −0.1 |
| xz | 0.2 | 0.1 | −0.1 | 0.3 | 17.4 | 3.7 |
| xy | −0.2 | −0.3 | 0.4 | −0.1 | 3.7 | 6.2 |

Its least eigenvalue is 5.0 GPa, so it resists every strain. Its inverse is the compliance S, and one over the sum of S's upper left nine entries is the static bulk modulus under even pressure, 16.7 GPa.

#### Grüneisen parameters

The force constants were calculated again in each of the twelve strained cells. A mode with eigenvector e and angular frequency ω then has γᵢ = −⟨e|∂D/∂εᵢ|e⟩/(2ω²) = −∂ln ω/∂εᵢ, where D is the dynamical matrix, and its volume parameter is the mean of γ along x, y and z. The optical modes at Γ are these. Modes within 0.005 THz share their mean. No separate long-range electric term is added to the phonons, so the splitting of longitudinal from transverse optical modes is missing at Γ and rough near it.

| Mode | THz | Mostly | γ xx | γ yy | γ zz | γ volume |
| --- | --- | --- | --- | --- | --- | --- |
| 4 | 0.56 | Br 80% | 1.62 | 9.32 | 2.85 | 4.60 |
| 5 | 0.61 | Br 80% | 2.14 | 8.55 | 2.18 | 4.29 |
| 6 | 1.06 | Br 75% | 0.92 | 2.01 | 3.44 | 2.12 |
| 7 | 1.18 | Br 89% | 1.16 | 3.01 | 3.20 | 2.46 |
| 8 | 1.19 | Br 89% | 1.43 | 3.92 | 2.14 | 2.50 |
| 9 | 1.27 | Br 81% | 1.97 | 7.19 | 2.53 | 3.89 |
| 10 | 1.31 | Br 73% | 1.57 | 5.69 | 1.95 | 3.07 |
| 11 | 1.33 | Br 78% | 2.52 | 1.46 | 2.00 | 2.00 |
| 12 | 1.36 | Br 75% | 2.74 | 1.40 | 2.16 | 2.10 |
| 13 | 1.70 | Br 89% | 2.92 | 0.66 | 2.08 | 1.89 |
| 14 | 1.73 | Br 92% | 3.09 | 0.98 | 2.24 | 2.10 |
| 15 | 1.79 | Br 76% | 0.93 | 0.97 | 4.59 | 2.16 |
| 16 | 1.80 | Br 76% | 0.99 | 1.31 | 4.06 | 2.12 |
| 17 | 1.98 | Br 81% | 2.66 | 0.73 | 1.62 | 1.67 |
| 18 | 2.01 | Br 92% | 2.62 | 0.53 | 1.79 | 1.65 |
| 19 | 2.03 | Br 87% | 2.98 | 0.81 | 1.83 | 1.88 |
| 20 | 2.04 | Br 97% | 1.12 | 1.25 | 2.26 | 1.54 |
| 21 | 2.08 | Br 93% | 2.69 | 0.92 | 1.83 | 1.81 |
| 22 | 2.11 | Br 92% | 1.00 | 1.41 | 2.22 | 1.54 |
| 23 | 2.17 | Br 99% | 2.64 | 1.05 | 1.02 | 1.57 |
| 24 | 2.24 | Br 97% | 2.57 | 1.22 | 1.57 | 1.79 |
| 25 | 2.25 | Br 94% | 2.30 | 0.92 | 1.45 | 1.56 |
| 26 | 2.27 | Br 98% | 2.29 | 1.45 | 0.74 | 1.49 |
| 27 | 2.31 | Br 76% | 0.68 | 0.53 | 1.05 | 0.75 |
| 28 | 2.32 | Br 76% | 0.47 | 0.71 | 1.23 | 0.80 |
| 29 | 2.38 | Br 88% | 0.67 | 0.84 | 1.75 | 1.09 |
| 30 | 2.39 | Br 97% | 2.56 | 0.94 | 0.84 | 1.45 |
| 31 | 2.39 | Br 98% | 2.56 | 0.91 | 1.06 | 1.51 |
| 32 | 2.43 | Br 89% | 0.88 | 1.29 | 1.60 | 1.26 |
| 33 | 2.52 | Br 88% | 1.38 | 0.61 | 1.31 | 1.10 |
| 34 | 2.52 | Br 85% | 1.25 | 0.55 | 1.07 | 0.96 |
| 35 | 2.53 | Br 84% | 1.05 | 0.64 | 1.06 | 0.92 |
| 36 | 2.55 | Br 90% | 1.53 | 0.80 | 1.41 | 1.25 |
| 37 | 2.63 | Br 98% | 1.64 | 0.80 | 1.41 | 1.28 |
| 38 | 2.68 | Br 97% | 1.79 | 0.90 | 1.40 | 1.36 |
| 39 | 2.74 | Br 97% | 1.41 | 0.64 | 1.11 | 1.05 |
| 40 | 2.77 | Br 95% | 1.23 | 0.64 | 1.21 | 1.03 |
| 41 | 2.82 | Br 94% | 1.64 | 0.55 | 0.28 | 0.82 |
| 42 | 2.83 | Br 94% | 1.69 | 0.57 | 0.32 | 0.86 |
| 43 | 2.89 | Br 71% | 1.60 | 0.64 | 1.06 | 1.10 |
| 44 | 2.91 | Br 74% | 1.60 | 0.77 | 1.15 | 1.17 |
| 45 | 3.03 | Br 95% | 1.04 | 0.31 | 0.46 | 0.60 |
| 46 | 3.06 | Br 90% | 1.19 | 0.69 | 0.54 | 0.81 |
| 47 | 3.12 | Br 91% | 0.93 | 0.56 | 1.09 | 0.86 |
| 48 | 3.14 | Br 96% | 0.78 | 0.65 | 0.99 | 0.80 |
| 49 | 3.22 | Br 78% | 0.57 | 0.21 | 0.99 | 0.59 |
| 50 | 3.25 | Br 81% | 0.62 | 0.45 | 1.03 | 0.70 |
| 51 | 3.29 | Br 89% | 0.78 | 0.44 | 0.60 | 0.61 |
| 52 | 3.29 | Br 87% | 0.78 | 0.44 | 0.60 | 0.61 |
| 53 | 3.30 | Br 95% | 0.78 | 0.44 | 0.60 | 0.61 |
| 54 | 3.33 | Br 97% | 0.67 | 0.53 | 0.89 | 0.70 |
| 55 | 3.44 | Br 73% | 0.51 | 0.33 | 0.77 | 0.54 |
| 56 | 3.46 | Br 75% | 0.48 | 0.52 | 0.75 | 0.58 |
| 57 | 3.50 | Br 95% | 1.13 | 0.36 | 0.98 | 0.82 |
| 58 | 3.56 | Br 96% | 1.12 | 0.49 | 0.92 | 0.84 |
| 59 | 3.58 | Br 97% | 0.98 | 0.56 | 0.83 | 0.79 |
| 60 | 3.61 | Br 94% | 0.75 | 0.40 | 0.95 | 0.70 |
| 61 | 3.61 | Br 95% | 0.75 | 0.40 | 0.95 | 0.70 |
| 62 | 3.63 | Br 95% | 0.77 | 0.52 | 0.91 | 0.74 |
| 63 | 3.64 | Br 98% | 0.92 | 0.45 | 0.70 | 0.69 |
| 64 | 3.65 | Br 90% | 0.92 | 0.45 | 0.70 | 0.69 |
| 65 | 3.69 | Br 95% | 0.80 | 0.49 | 0.89 | 0.73 |
| 66 | 3.69 | Br 86% | 0.59 | 0.59 | 0.84 | 0.67 |
| 67 | 3.69 | Br 95% | 0.59 | 0.59 | 0.84 | 0.67 |
| 68 | 3.70 | Br 92% | 0.59 | 0.59 | 0.84 | 0.67 |
| 69 | 3.78 | Br 69% | 0.03 | 0.23 | 0.32 | 0.19 |
| 70 | 3.78 | Br 69% | 0.03 | 0.23 | 0.32 | 0.19 |
| 71 | 3.84 | Br 95% | 0.73 | 0.33 | 0.71 | 0.59 |
| 72 | 3.90 | Br 96% | 0.78 | 0.61 | 0.90 | 0.76 |
| 73 | 3.93 | Br 93% | 1.45 | 0.35 | 0.75 | 0.85 |
| 74 | 3.94 | Br 93% | 1.55 | 0.42 | 0.53 | 0.83 |
| 75 | 4.36 | Br 94% | 0.78 | 0.53 | 1.42 | 0.91 |
| 76 | 4.38 | Br 93% | 0.83 | 0.62 | 1.44 | 0.96 |
| 77 | 4.55 | Br 96% | 1.06 | 0.47 | 0.71 | 0.75 |
| 78 | 4.57 | Br 96% | 1.06 | 0.58 | 0.61 | 0.75 |
| 79 | 4.93 | Br 94% | 0.65 | 0.26 | 0.40 | 0.44 |
| 80 | 4.99 | Br 93% | 0.75 | 0.49 | 0.44 | 0.56 |
| 81 | 5.04 | Br 80% | 1.18 | 0.34 | 0.81 | 0.78 |
| 82 | 5.06 | Br 80% | 1.21 | 0.34 | 0.79 | 0.78 |
| 83 | 5.18 | Br 46% | 3.39 | 0.65 | 0.42 | 1.49 |
| 84 | 5.19 | Br 46% | 3.45 | 0.62 | 0.45 | 1.51 |
| 85 | 5.23 | Br 49% | 3.05 | 0.47 | 0.83 | 1.45 |
| 86 | 5.24 | Br 49% | 3.00 | 0.51 | 0.88 | 1.47 |
| 87 | 5.52 | Li 40% | 2.79 | 0.70 | 1.86 | 1.78 |
| 88 | 5.53 | Li 44% | 2.86 | 0.77 | 1.95 | 1.86 |
| 89 | 5.70 | Br 100% | 0.47 | 0.23 | 0.32 | 0.34 |
| 90 | 5.72 | Br 100% | 0.48 | 0.32 | 0.33 | 0.38 |
| 91 | 5.92 | Li 61% | 1.60 | 0.89 | 3.26 | 1.92 |
| 92 | 5.92 | Li 57% | 1.60 | 0.89 | 3.26 | 1.92 |
| 93 | 6.00 | Br 44% | 1.22 | 0.62 | 1.38 | 1.08 |
| 94 | 6.03 | Br 41% | 1.48 | 0.74 | 1.61 | 1.28 |
| 95 | 6.04 | Br 41% | 1.64 | 0.58 | 1.62 | 1.28 |
| 96 | 6.04 | Li 40% | 1.64 | 0.58 | 1.62 | 1.28 |
| 97 | 6.12 | Br 43% | 1.41 | 0.42 | 0.75 | 0.86 |
| 98 | 6.12 | Br 41% | 1.41 | 0.42 | 0.75 | 0.86 |
| 99 | 6.16 | Li 58% | 4.01 | 0.69 | 0.46 | 1.72 |
| 100 | 6.17 | Li 63% | 4.26 | 0.80 | 0.45 | 1.84 |
| 101 | 6.46 | Fe 41% | 0.44 | 0.47 | 1.61 | 0.84 |
| 102 | 6.46 | Br 38% | 0.44 | 0.47 | 1.61 | 0.84 |
| 103 | 6.54 | Fe 40% | 0.34 | 0.52 | 1.51 | 0.79 |
| 104 | 6.54 | Li 35% | 0.59 | 0.61 | 2.07 | 1.09 |
| 105 | 7.08 | Li 78% | 1.46 | 0.66 | 2.72 | 1.61 |
| 106 | 7.15 | Li 78% | 1.76 | 0.64 | 2.41 | 1.61 |
| 107 | 7.23 | Li 33% | 1.49 | 0.27 | 0.67 | 0.81 |
| 108 | 7.26 | Li 78% | 2.92 | 0.66 | 1.15 | 1.58 |
| 109 | 7.29 | Li 83% | 2.75 | 0.67 | 1.53 | 1.65 |
| 110 | 7.41 | Li 42% | 1.45 | 0.32 | 1.07 | 0.95 |
| 111 | 7.80 | Li 56% | 0.65 | 0.52 | 2.01 | 1.06 |
| 112 | 7.89 | Li 70% | 3.24 | 0.39 | −0.09 | 1.18 |
| 113 | 7.96 | Li 66% | 0.54 | 0.63 | 2.48 | 1.22 |
| 114 | 8.01 | Li 70% | 3.08 | 0.41 | 0.04 | 1.18 |
| 115 | 8.08 | Li 82% | 0.45 | 0.59 | 3.22 | 1.42 |
| 116 | 8.10 | Li 74% | 0.60 | 0.55 | 2.65 | 1.27 |
| 117 | 8.12 | Li 80% | 0.65 | 0.57 | 2.78 | 1.33 |
| 118 | 8.18 | Li 71% | 0.44 | 0.53 | 2.68 | 1.21 |
| 119 | 8.56 | Li 77% | 1.89 | 0.37 | 1.23 | 1.16 |
| 120 | 8.56 | Li 87% | 1.89 | 0.37 | 1.23 | 1.16 |
| 121 | 8.61 | Li 61% | 1.20 | 0.28 | 1.47 | 0.98 |
| 122 | 8.68 | Li 78% | 1.17 | 0.39 | 1.87 | 1.15 |
| 123 | 8.84 | Li 74% | 1.96 | 0.40 | 0.85 | 1.07 |
| 124 | 8.92 | Li 78% | 2.38 | 0.24 | 0.70 | 1.11 |
| 125 | 9.20 | Li 92% | 0.33 | 0.44 | 2.33 | 1.03 |
| 126 | 9.46 | Li 58% | 1.45 | 0.24 | 0.94 | 0.88 |

Over the whole mesh, with the branches numbered by frequency at each wave vector:

| Branch | Range (THz) | Mean γ | Its standard deviation | Heat capacity at 300 K (k) | Mostly |
| --- | --- | --- | --- | --- | --- |
| 1 | 0.06 to 1.19 | 2.77 | 0.75 | 0.994 | Br 81% |
| 2 | 0.15 to 1.30 | 2.22 | 0.53 | 0.998 | Br 81% |
| 3 | 0.26 to 1.34 | 2.42 | 0.52 | 0.998 | Br 81% |
| 4 | 0.55 to 1.38 | 2.49 | 0.56 | 0.998 | Br 80% |
| 5 | 0.63 to 1.39 | 2.42 | 0.59 | 0.997 | Br 80% |
| 6 | 0.78 to 1.43 | 2.36 | 0.50 | 0.997 | Br 80% |
| 7 | 0.93 to 1.45 | 2.45 | 0.66 | 0.997 | Br 81% |
| 8 | 1.00 to 1.48 | 2.38 | 0.62 | 0.996 | Br 81% |
| 9 | 1.02 to 1.61 | 2.13 | 0.56 | 0.996 | Br 80% |
| 10 | 1.12 to 1.65 | 2.25 | 0.61 | 0.996 | Br 80% |
| 11 | 1.26 to 1.70 | 1.91 | 0.17 | 0.995 | Br 81% |
| 12 | 1.35 to 1.74 | 1.94 | 0.21 | 0.995 | Br 81% |
| 13 | 1.55 to 1.76 | 1.87 | 0.16 | 0.994 | Br 83% |
| 14 | 1.56 to 1.78 | 1.90 | 0.16 | 0.994 | Br 83% |
| 15 | 1.68 to 1.86 | 1.82 | 0.15 | 0.993 | Br 86% |
| 16 | 1.71 to 1.89 | 1.86 | 0.13 | 0.993 | Br 86% |
| 17 | 1.76 to 2.00 | 1.90 | 0.16 | 0.993 | Br 88% |
| 18 | 1.78 to 2.02 | 1.90 | 0.20 | 0.992 | Br 88% |
| 19 | 1.80 to 2.03 | 1.82 | 0.16 | 0.992 | Br 86% |
| 20 | 1.81 to 2.04 | 1.83 | 0.18 | 0.992 | Br 87% |
| 21 | 1.93 to 2.09 | 1.66 | 0.13 | 0.991 | Br 89% |
| 22 | 1.94 to 2.12 | 1.64 | 0.11 | 0.991 | Br 88% |
| 23 | 1.98 to 2.19 | 1.60 | 0.07 | 0.991 | Br 92% |
| 24 | 2.01 to 2.24 | 1.70 | 0.10 | 0.990 | Br 93% |
| 25 | 2.18 to 2.35 | 1.30 | 0.12 | 0.989 | Br 90% |
| 26 | 2.22 to 2.36 | 1.36 | 0.13 | 0.989 | Br 90% |
| 27 | 2.25 to 2.37 | 1.25 | 0.28 | 0.989 | Br 87% |
| 28 | 2.27 to 2.38 | 1.24 | 0.26 | 0.989 | Br 86% |
| 29 | 2.33 to 2.41 | 1.23 | 0.22 | 0.988 | Br 90% |
| 30 | 2.35 to 2.43 | 1.25 | 0.18 | 0.988 | Br 90% |
| 31 | 2.38 to 2.49 | 1.05 | 0.13 | 0.987 | Br 92% |
| 32 | 2.41 to 2.50 | 1.05 | 0.10 | 0.987 | Br 91% |
| 33 | 2.45 to 2.53 | 1.04 | 0.18 | 0.987 | Br 92% |
| 34 | 2.48 to 2.57 | 1.08 | 0.16 | 0.987 | Br 92% |
| 35 | 2.53 to 2.62 | 1.00 | 0.13 | 0.986 | Br 93% |
| 36 | 2.56 to 2.64 | 1.06 | 0.14 | 0.986 | Br 93% |
| 37 | 2.58 to 2.69 | 1.07 | 0.16 | 0.985 | Br 95% |
| 38 | 2.61 to 2.74 | 1.12 | 0.21 | 0.985 | Br 94% |
| 39 | 2.62 to 2.77 | 1.06 | 0.10 | 0.985 | Br 93% |
| 40 | 2.63 to 2.78 | 1.10 | 0.11 | 0.984 | Br 94% |
| 41 | 2.71 to 2.88 | 1.02 | 0.12 | 0.984 | Br 95% |
| 42 | 2.73 to 2.90 | 1.09 | 0.13 | 0.983 | Br 95% |
| 43 | 2.77 to 3.01 | 0.87 | 0.12 | 0.982 | Br 86% |
| 44 | 2.80 to 3.03 | 0.92 | 0.13 | 0.982 | Br 86% |
| 45 | 2.81 to 3.10 | 0.79 | 0.14 | 0.981 | Br 87% |
| 46 | 2.84 to 3.12 | 0.86 | 0.14 | 0.980 | Br 88% |
| 47 | 3.08 to 3.17 | 0.68 | 0.11 | 0.979 | Br 92% |
| 48 | 3.10 to 3.19 | 0.71 | 0.09 | 0.979 | Br 92% |
| 49 | 3.14 to 3.24 | 0.69 | 0.11 | 0.979 | Br 90% |
| 50 | 3.16 to 3.25 | 0.73 | 0.12 | 0.978 | Br 90% |
| 51 | 3.18 to 3.32 | 0.71 | 0.11 | 0.978 | Br 88% |
| 52 | 3.19 to 3.33 | 0.74 | 0.11 | 0.978 | Br 88% |
| 53 | 3.26 to 3.40 | 0.56 | 0.07 | 0.977 | Br 86% |
| 54 | 3.30 to 3.41 | 0.63 | 0.05 | 0.976 | Br 88% |
| 55 | 3.34 to 3.44 | 0.61 | 0.08 | 0.976 | Br 84% |
| 56 | 3.36 to 3.49 | 0.66 | 0.07 | 0.975 | Br 86% |
| 57 | 3.41 to 3.52 | 0.64 | 0.09 | 0.975 | Br 86% |
| 58 | 3.44 to 3.54 | 0.66 | 0.09 | 0.974 | Br 86% |
| 59 | 3.49 to 3.58 | 0.66 | 0.08 | 0.974 | Br 89% |
| 60 | 3.51 to 3.61 | 0.70 | 0.07 | 0.973 | Br 88% |
| 61 | 3.55 to 3.63 | 0.73 | 0.05 | 0.973 | Br 91% |
| 62 | 3.56 to 3.66 | 0.75 | 0.07 | 0.973 | Br 90% |
| 63 | 3.62 to 3.68 | 0.72 | 0.09 | 0.972 | Br 92% |
| 64 | 3.63 to 3.70 | 0.75 | 0.08 | 0.972 | Br 92% |
| 65 | 3.65 to 3.72 | 0.80 | 0.08 | 0.971 | Br 94% |
| 66 | 3.67 to 3.75 | 0.82 | 0.09 | 0.971 | Br 94% |
| 67 | 3.69 to 3.84 | 0.66 | 0.13 | 0.970 | Br 93% |
| 68 | 3.71 to 3.85 | 0.66 | 0.10 | 0.970 | Br 92% |
| 69 | 3.74 to 3.87 | 0.59 | 0.16 | 0.970 | Br 89% |
| 70 | 3.76 to 3.89 | 0.61 | 0.10 | 0.969 | Br 89% |
| 71 | 3.81 to 3.93 | 0.63 | 0.07 | 0.969 | Br 92% |
| 72 | 3.82 to 3.96 | 0.69 | 0.06 | 0.968 | Br 93% |
| 73 | 3.93 to 4.08 | 0.60 | 0.09 | 0.966 | Br 90% |
| 74 | 3.96 to 4.08 | 0.65 | 0.10 | 0.966 | Br 91% |
| 75 | 4.36 to 4.49 | 0.85 | 0.05 | 0.959 | Br 94% |
| 76 | 4.38 to 4.53 | 0.91 | 0.03 | 0.959 | Br 94% |
| 77 | 4.52 to 4.58 | 0.82 | 0.08 | 0.957 | Br 94% |
| 78 | 4.55 to 4.62 | 0.86 | 0.09 | 0.956 | Br 94% |
| 79 | 4.67 to 4.95 | 0.87 | 0.29 | 0.952 | Br 77% |
| 80 | 4.69 to 4.98 | 0.87 | 0.26 | 0.951 | Br 78% |
| 81 | 4.75 to 5.12 | 0.85 | 0.11 | 0.950 | Br 79% |
| 82 | 4.77 to 5.13 | 0.88 | 0.11 | 0.950 | Br 78% |
| 83 | 5.18 to 5.46 | 1.31 | 0.32 | 0.941 | Br 54% |
| 84 | 5.19 to 5.47 | 1.35 | 0.29 | 0.941 | Br 53% |
| 85 | 5.24 to 5.54 | 1.07 | 0.22 | 0.939 | Br 55% |
| 86 | 5.25 to 5.54 | 1.12 | 0.25 | 0.939 | Br 54% |
| 87 | 5.51 to 5.71 | 1.36 | 0.53 | 0.935 | Br 49% |
| 88 | 5.53 to 5.71 | 1.34 | 0.55 | 0.935 | Br 50% |
| 89 | 5.67 to 5.79 | 0.73 | 0.57 | 0.933 | Br 80% |
| 90 | 5.69 to 5.80 | 0.72 | 0.55 | 0.933 | Br 81% |
| 91 | 5.71 to 5.95 | 1.27 | 0.31 | 0.931 | Br 44% |
| 92 | 5.71 to 5.96 | 1.32 | 0.29 | 0.930 | Br 41% |
| 93 | 5.90 to 6.08 | 1.36 | 0.23 | 0.927 | Li 39% |
| 94 | 5.92 to 6.08 | 1.38 | 0.22 | 0.927 | Li 39% |
| 95 | 6.03 to 6.21 | 1.30 | 0.19 | 0.924 | Li 37% |
| 96 | 6.05 to 6.24 | 1.30 | 0.17 | 0.924 | Li 37% |
| 97 | 6.12 to 6.28 | 1.47 | 0.28 | 0.922 | Li 48% |
| 98 | 6.12 to 6.29 | 1.43 | 0.27 | 0.922 | Li 47% |
| 99 | 6.17 to 6.43 | 1.13 | 0.20 | 0.920 | Br 35% |
| 100 | 6.18 to 6.47 | 1.16 | 0.22 | 0.919 | Li 36% |
| 101 | 6.31 to 6.62 | 1.05 | 0.25 | 0.915 | Li 34% |
| 102 | 6.35 to 6.68 | 1.04 | 0.28 | 0.914 | Li 34% |
| 103 | 6.53 to 6.79 | 1.21 | 0.34 | 0.911 | Li 46% |
| 104 | 6.58 to 6.84 | 1.26 | 0.26 | 0.910 | Li 48% |
| 105 | 6.78 to 7.08 | 1.27 | 0.25 | 0.903 | Li 57% |
| 106 | 6.83 to 7.16 | 1.29 | 0.24 | 0.902 | Li 58% |
| 107 | 7.04 to 7.28 | 1.46 | 0.20 | 0.897 | Li 70% |
| 108 | 7.10 to 7.30 | 1.44 | 0.22 | 0.896 | Li 69% |
| 109 | 7.24 to 7.56 | 1.36 | 0.16 | 0.892 | Li 69% |
| 110 | 7.28 to 7.73 | 1.28 | 0.16 | 0.890 | Li 65% |
| 111 | 7.45 to 7.81 | 1.28 | 0.12 | 0.885 | Li 68% |
| 112 | 7.53 to 8.01 | 1.22 | 0.11 | 0.881 | Li 67% |
| 113 | 7.82 to 8.10 | 1.20 | 0.16 | 0.875 | Li 67% |
| 114 | 7.92 to 8.20 | 1.16 | 0.15 | 0.873 | Li 65% |
| 115 | 8.01 to 8.37 | 1.14 | 0.10 | 0.869 | Li 66% |
| 116 | 8.12 to 8.40 | 1.13 | 0.10 | 0.867 | Li 66% |
| 117 | 8.16 to 8.45 | 1.09 | 0.10 | 0.864 | Li 66% |
| 118 | 8.21 to 8.54 | 1.06 | 0.09 | 0.862 | Li 66% |
| 119 | 8.40 to 8.61 | 1.09 | 0.08 | 0.859 | Li 71% |
| 120 | 8.45 to 8.72 | 1.08 | 0.07 | 0.856 | Li 74% |
| 121 | 8.50 to 8.90 | 1.06 | 0.06 | 0.853 | Li 74% |
| 122 | 8.58 to 8.97 | 1.05 | 0.06 | 0.851 | Li 73% |
| 123 | 8.73 to 9.10 | 1.08 | 0.06 | 0.846 | Li 78% |
| 124 | 8.77 to 9.16 | 1.06 | 0.07 | 0.844 | Li 76% |
| 125 | 9.00 to 9.36 | 1.06 | 0.04 | 0.836 | Li 87% |
| 126 | 9.21 to 9.61 | 1.01 | 0.03 | 0.829 | Li 87% |

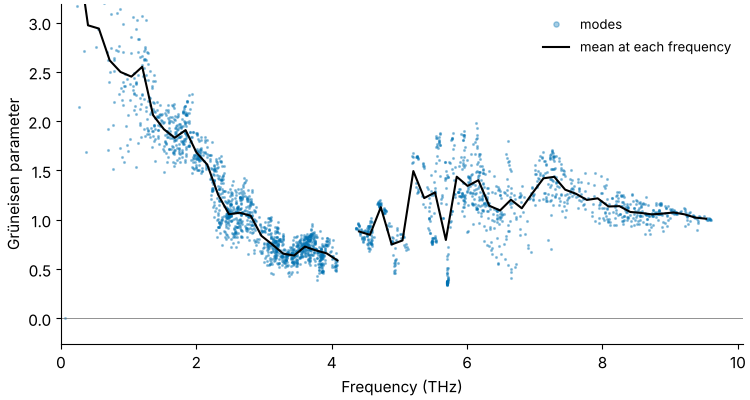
The volume Grüneisen parameters of 2,500 modes of S27 picked at random from the mesh, of which 15 lie outside the plot. A positive one softens as the crystal swells. Modes with a negative one hold 0.0% of the heat capacity at 300 K.

#### Expansion to first order

Warming at a fixed cell builds up a thermal pressure, positive in compression, whose slope with temperature is Σ c·γᵢ/V over the modes, where c is a mode's heat capacity. Letting the cell yield turns that into α = S·Σ c·γ/V. At 300 K, Cv = 2.8560 k per atom and V = 25.303 Å³ per atom, so Cv/V = 1.5584 MPa/K.

| Direction | γ, weighted by heat capacity | Thermal pressure's slope (MPa/K) | α (10⁻⁶/K) |
| --- | --- | --- | --- |
| xx | 1.451 | 2.261 | 29.08 |
| yy | 0.827 | 1.289 | 34.29 |
| zz | 1.346 | 2.097 | 33.80 |
| yz | 0.171 | 0.267 | −1.73 |
| xz | −0.007 | −0.011 | −0.75 |
| xy | −0.005 | −0.008 | −0.30 |

The first three add up to a volume coefficient of 97.2×10⁻⁶/K, and the shears are engineering strains. The tensor's principal values are 29.0, 33.2, 34.9×10⁻⁶/K. Zero-point motion alone swells the static cell by 0.90% in volume. The heat capacity at constant pressure adds T·V·α·C·α, which is 0.0992 k per atom at 300 K.

| T (K) | γ = αBV/Cv | α along a (10⁻⁶/K) | along b | along c | α volume | Volume over the static one (%) | Cp (J/(K mol of atoms)) |
| --- | --- | --- | --- | --- | --- | --- | --- |
| 30 | 1.635 | 6.21 | 15.99 | 7.54 | 31.22 | 0.933 | 4.873 |
| 40 | 1.420 | 9.30 | 19.89 | 10.86 | 41.71 | 0.970 | 7.504 |
| 50 | 1.300 | 12.04 | 22.75 | 13.71 | 50.22 | 1.016 | 9.871 |
| 75 | 1.164 | 17.49 | 27.28 | 19.47 | 65.90 | 1.163 | 14.507 |
| 100 | 1.110 | 21.23 | 29.78 | 23.64 | 76.18 | 1.341 | 17.638 |
| 125 | 1.084 | 23.74 | 31.27 | 26.54 | 82.94 | 1.541 | 19.736 |
| 150 | 1.069 | 25.42 | 32.21 | 28.53 | 87.46 | 1.754 | 21.170 |
| 200 | 1.054 | 27.41 | 33.26 | 30.91 | 92.76 | 2.206 | 22.923 |
| 250 | 1.046 | 28.47 | 33.79 | 32.19 | 95.55 | 2.677 | 23.923 |
| 300 | 1.042 | 29.08 | 34.09 | 32.93 | 97.17 | 3.160 | 24.571 |
| 350 | 1.040 | 29.46 | 34.28 | 33.40 | 98.19 | 3.648 | 25.035 |
| 400 | 1.038 | 29.72 | 34.40 | 33.72 | 98.86 | 4.141 | 25.395 |
| 450 | 1.037 | 29.90 | 34.49 | 33.94 | 99.33 | 4.636 | 25.693 |
| 500 | 1.037 | 30.03 | 34.55 | 34.09 | 99.68 | 5.134 | 25.950 |

Under 30 K the mesh is too coarse for the few modes that count. By 600 K the strain from warming has passed 1.7% in the mean or 3% in one direction, and a theory of first order gives no value.

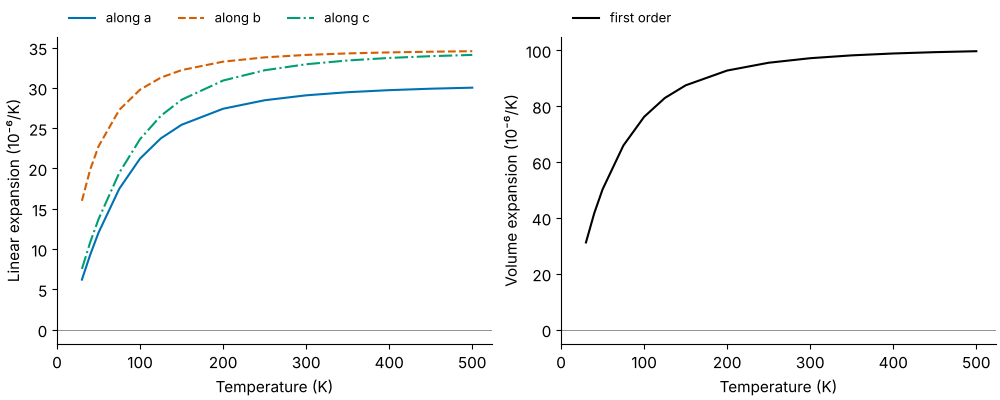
The coefficients of thermal expansion of S27, along the conventional cell's axes to first order (left) and of its volume (right). The first-order curves end before the strain from warming passes 1.7% in the mean or 3% in one direction.

#### The quasi-harmonic approximation over volume

At each of these volumes the cell's shape and the atoms were relaxed in the static potential, and the phonons were calculated again. Energies are in meV per atom, the static one being measured from the static minimum.

| Change (%) | Volume (Å³/atom) | Static energy | Static pressure (GPa) | Lowest mode (THz) | Mean (THz) | Phonons' free energy at 0 K | 300 K | 600 K | 900 K | In the fit |
| --- | --- | --- | --- | --- | --- | --- | --- | --- | --- | --- |
| −3.5 | 24.417 | 1.83 | 0.702 | 0.13 | 4.444 | 27.57 | −36.66 | −183.94 | −371.12 | no |
| −2.0 | 24.797 | 0.57 | 0.372 | 0.11 | 4.380 | 27.17 | −38.00 | −186.54 | −375.00 | no |
| −1.0 | 25.050 | 0.14 | 0.176 | 0.09 | 4.339 | 26.92 | −38.86 | −188.19 | −377.45 | no |
| 0.0 | 25.303 | 0.00 | 0.000 | 0.06 | 4.301 | 26.68 | −39.70 | −189.83 | −379.90 | no |
| 1.0 | 25.556 | 0.13 | −0.158 | 0.01 | 4.263 | 26.45 | −40.51 | −191.41 | −382.25 | no |
| 2.0 | 25.809 | 0.49 | −0.299 | 0.06i | 4.228 | 26.23 | −41.32 | −192.96 | −384.57 | no |
| 3.5 | 26.188 | 1.42 | −0.480 | 0.09i | 4.182 | 25.94 | −42.40 | −195.07 | −387.71 | no |
| 5.0 | 26.568 | 2.74 | −0.627 | 0.10i | 4.142 | 25.69 | −43.36 | −196.94 | −390.51 | no |
| 7.0 | 27.074 | 4.96 | −0.775 | 0.12i | 4.100 | 25.43 | −44.45 | −199.07 | −393.68 | no |
| 9.5 | 27.707 | 8.27 | −0.890 | 0.13i | 4.062 | 25.20 | −45.51 | −201.11 | −396.70 | no |

Modes that are imaginary or under 0.1 THz are left out of the sums, and take their entropy with them. So the fit uses the longest run of volumes round the static one in which a real lowest mode keeps a third of its frequency, the share that is left out changes by under 0.05%, the cell relaxed, and the results lie on smooth curves.

Fewer than five volumes remain, or the least free energy lies outside them even at 0 K, so this route gives no value.

#### Error bars

The first-order calculation was repeated with a supercell of 126 atoms, a mesh of 8×4×4 and strains of ±1.0%. Its lowest mode is 0.13 THz. At 300 K the two runs give the following.

| Run | α along a (10⁻⁶/K) | along b | along c | α volume | γ = αBV/Cv | Static B (GPa) | Cp (J/(K mol of atoms)) | Entropy (J/(K mol of atoms)) |
| --- | --- | --- | --- | --- | --- | --- | --- | --- |
| Main | 29.08 | 34.09 | 32.93 | 97.17 | 1.04 | 16.72 | 24.57 | 38.95 |
| Repeated | 28.12 | 35.53 | 33.46 | 98.52 | 1.06 | 16.74 | 24.59 | 39.01 |

The potential was tested against r²SCAN+rVV10 (with parallel spins, and no U) in a cell of 42 atoms of S27, at rest and with every atom moved at random by about 0.06 Å along each axis, one way and then the opposite way. The part of the forces that changes sign is harmonic, and the part that keeps its sign is anharmonic.

| Part | DFT's rms force (eV/Å) | The potential's over DFT's, by least squares | Rms miss |
| --- | --- | --- | --- |
| Harmonic | 0.2755 | 1.02 | 5% |
| Anharmonic | 0.0520 | 0.99 | 8% |

Scaling each set of constants to match DFT gives a further row. The expansion goes as the cubic constants over the square of the harmonic ones, γ as their plain ratio, B as the harmonic ones, and the entropy as −1.5R times their logarithm.

| Value | Source | Arithmetic | Change |
| --- | --- | --- | --- |
| Volume expansion, first order (10⁻⁶/K) | supercell, mesh and strain | 98.52 − 97.17 | 1.35 |
| Volume expansion, first order (10⁻⁶/K) | the potential against DFT | 97.17 × (1.02²/0.99 − 1) | 4.95 |
| Grüneisen parameter, αBV/Cv | supercell, mesh and strain | 1.06 − 1.04 | 0.02 |
| Grüneisen parameter, αBV/Cv | the potential against DFT | 1.04 × (1.02/0.99 − 1) | 0.03 |
| Cp (J/(K mol of atoms)) | supercell, mesh and strain | 24.59 − 24.57 | 0.02 |
| Cp (J/(K mol of atoms)) | the expansion's bar | 2 × 5.13/97.17 × 0.82, which is Cp − Cv | 0.09 |
| Vibrational entropy (J/(K mol of atoms)) | supercell, mesh and strain | 39.01 − 38.95 | 0.06 |
| Vibrational entropy (J/(K mol of atoms)) | the potential against DFT | 1.5R × ln 1.02 | 0.25 |
| Static bulk modulus (GPa) | supercell, mesh and strain | 16.74 − 16.72 | 0.02 |
| Static bulk modulus (GPa) | the potential against DFT | 16.72 × (1/1.02 − 1) | −0.33 |

A value's bar is the root of the sum of the squares of its changes, and at least one in the last place that is printed.

### The polymorph's values

| At 300 K | Value | Error bar | The bar covers |
| --- | --- | --- | --- |
| Volume expansion, first order (10⁻⁶/K) | 97.2 | ±5.1 | supercell, mesh and strain; the potential against DFT |
| Grüneisen parameter, αBV/Cv | 1.04 | ±0.04 | supercell, mesh and strain; the potential against DFT |
| Cp (J/(K mol of atoms)) | 24.57 | ±0.09 | supercell, mesh and strain; the expansion's bar |
| Vibrational entropy (J/(K mol of atoms)) | 38.95 | ±0.26 | supercell, mesh and strain; the potential against DFT |
| Static bulk modulus (GPa) | 16.7 | ±0.3 | supercell, mesh and strain; the potential against DFT |
| Cp (J/(g K)) | 0.375 | ±0.001 | supercell, mesh and strain; the expansion's bar |
| Debye temperature of the hot limit, from the mean square frequency (K) | 302 | not calculated | nothing |

The linear expansion of S27 at 300 K, to first order and in 10⁻⁶/K, is:

| Run | Along a | Along b | Along c | Least principal value | Middle | Greatest |
| --- | --- | --- | --- | --- | --- | --- |
| Main | 29.1 | 34.1 | 32.9 | 29.0 | 33.2 | 34.9 |
| Repeated with other settings | 28.1 | 35.5 | 33.5 | 28.1 | 33.8 | 36.7 |

As a test, six supercells were drawn from the harmonic phonons' own distribution of displacements, with zero-point motion. This is the rms force that the harmonic constants miss in them, as a share of the whole, at the first of 100, 300 and 600 K where it passes 40%. A large share need not shift an element's mean frequency much.

| T (K) | All atoms of S27 | Li | Fe | Br | Sn |
| --- | --- | --- | --- | --- | --- |
| 300 | 36% | 53% | 32% | 34% | 25% |
| 600 | 48% | 66% | 46% | 46% | 30% |

No bar covers anharmonicity beyond the quasi-harmonic level or the functional's error. The test against DFT enters only as overall ratios of the forces in a fixed cell, and strains nothing, so the potential's error can be far over these bars, most of all in the bulk modulus. For S27 the route over volume gave too little to compare with, so the expansion's bar lacks the two theories' difference, which may be its largest part. The potential has no spins, so magnetic order, its heat capacity and its coupling to the lattice are left out. In S27 48% of the rms force at 600 K isn't harmonic, so its values at that temperature and above are rough. For Li in S27 53% of the rms force isn't harmonic at 300 K, so that element's motion is rough from there. No separate long-range electric term is added to the phonons, so the splitting of longitudinal from transverse optical modes is missing at Γ and rough near it. Values above room temperature assume that the phase survives.

## Thermal conductivity of the lattice of polymorph S27

The phonons here are calculated in the learned interatomic potential that was used for the structure search.

Phonons carry heat in two ways. Each mode travels as a particle until it is scattered, which gives κ = Σ c·v·v·τ/V from its heat capacity c, group velocity v and lifetime τ. Where branches lie closer together than their widths, heat also passes between them like a wave. That second part, the coherence, comes from the terms of the Green–Kubo formula that join two different branches at one wave vector, each weighted by a Lorentzian of their difference in frequency with the sum of their widths. It is negligible in simple crystals, but its share grows with temperature, and it can dominate in large or soft cells. Both need the modes' widths, and so the cubic part of the energy.

### Polymorph S27

The structure (42 atoms in the primitive cell) is at rest in the potential, and its harmonic constants come from a supercell of 294 atoms.

#### How anharmonic it is

Six supercells were drawn at each temperature from the harmonic phonons' own distribution of displacements, with zero-point motion and without modes under 0.3 THz. The measure is the rms of the force that the harmonic constants miss, over the rms of the whole force. Perturbation theory is taken here to be rough where that passes 0.4.

| T (K) | All atoms | Li | Fe | Br | Sn |
| --- | --- | --- | --- | --- | --- |
| 100 | 0.205 | 0.288 | 0.191 | 0.209 | 0.129 |
| 300 | 0.360 | 0.533 | 0.319 | 0.345 | 0.251 |
| 600 | 0.478 | 0.656 | 0.457 | 0.457 | 0.301 |

#### Third-order force constants

Each atom of the primitive cell was moved by ±0.03 Å along each axis, together with each atom within 6.27 Å of it, in a supercell of 126 atoms. That took 58,608 supercells. From the force F on a third atom, Φ = −[F(+,+) − F(+,−) − F(−,+) + F(−,−)]/(4h²), where h is the step. The constants were kept for the 29,376 ordered sets of three atoms, the first in the primitive cell, that all lie within that range of one another. They should not depend on the order of the three, and averaging over the orders changed them by 0.81%. They should also sum to zero over any one atom, since moving the whole crystal costs nothing. The cut-off breaks that rule slightly, and restoring it changed them by 1.06%.

#### Widths

A mode decays into two others, or merges with one, at a rate given by the golden rule, and its width is that rate over 2π. The sum runs over a mesh of 112 wave vectors, of which 58 are distinct, with tetrahedra for the conservation of energy. Natural isotopes add a width that doesn't depend on temperature. Widths here are full widths in THz, and a lifetime is τ = 1/(2π × width). These are the optical modes at Γ. The rule fails for a mode that is wider than its frequency, and overstates the isotopes' width in a flat branch. No separate long-range electric term is added to the phonons, so the splitting of longitudinal from transverse optical modes is missing at Γ and rough near it.

| Mode | THz | Width at 100 K | 300 K | 600 K | From isotopes | Lifetime at 300 K (ps) |
| --- | --- | --- | --- | --- | --- | --- |
| 4 | 0.56 | 0.0040 | 0.0127 | 0.0254 | 0.0000 | 12.6 |
| 5 | 0.61 | 0.0037 | 0.0117 | 0.0235 | 0.0000 | 13.6 |
| 6 | 1.06 | 0.0111 | 0.0553 | 0.1174 | 0.0001 | 2.87 |
| 7 | 1.18 | 0.0093 | 0.0347 | 0.0713 | 0.0001 | 4.57 |
| 8 | 1.19 | 0.0073 | 0.0299 | 0.0619 | 0.0001 | 5.32 |
| 9 | 1.27 | 0.0083 | 0.0301 | 0.0618 | 0.0001 | 5.27 |
| 10 | 1.31 | 0.0075 | 0.0296 | 0.0614 | 0.0002 | 5.34 |
| 11 | 1.33 | 0.0076 | 0.0344 | 0.0722 | 0.0001 | 4.63 |
| 12 | 1.36 | 0.0081 | 0.0381 | 0.0804 | 0.0001 | 4.17 |
| 13 | 1.70 | 0.0217 | 0.0948 | 0.1979 | 0.0001 | 1.68 |
| 14 | 1.73 | 0.0218 | 0.0946 | 0.1973 | 0.0001 | 1.68 |
| 15 | 1.79 | 0.0151 | 0.0755 | 0.1600 | 0.0003 | 2.10 |
| 16 | 1.80 | 0.0174 | 0.0835 | 0.1764 | 0.0003 | 1.90 |
| 17 | 1.98 | 0.0141 | 0.0601 | 0.1250 | 0.0004 | 2.63 |
| 18 | 2.01 | 0.0133 | 0.0653 | 0.1382 | 0.0007 | 2.41 |
| 19 | 2.03 | 0.0119 | 0.0476 | 0.0982 | 0.0004 | 3.32 |
| 20 | 2.04 | 0.0239 | 0.1163 | 0.2457 | 0.0003 | 1.37 |
| 21 | 2.08 | 0.0150 | 0.0711 | 0.1499 | 0.0003 | 2.23 |
| 22 | 2.11 | 0.0214 | 0.1028 | 0.2172 | 0.0002 | 1.55 |
| 23 | 2.17 | 0.0220 | 0.1152 | 0.2458 | 0.0005 | 1.37 |
| 24 | 2.24 | 0.0209 | 0.0973 | 0.2048 | 0.0009 | 1.62 |
| 25 | 2.25 | 0.0278 | 0.1321 | 0.2783 | 0.0009 | 1.20 |
| 26 | 2.27 | 0.0311 | 0.1512 | 0.3198 | 0.0008 | 1.05 |
| 27 | 2.31 | 0.0270 | 0.1252 | 0.2628 | 0.0018 | 1.25 |
| 28 | 2.32 | 0.0306 | 0.1423 | 0.2992 | 0.0012 | 1.11 |
| 29 | 2.38 | 0.0164 | 0.0724 | 0.1513 | 0.0006 | 2.18 |
| 30 | 2.39 | 0.0270 | 0.1304 | 0.2751 | 0.0012 | 1.21 |
| 31 | 2.39 | 0.0245 | 0.1175 | 0.2478 | 0.0011 | 1.34 |
| 32 | 2.43 | 0.0165 | 0.0729 | 0.1526 | 0.0006 | 2.16 |
| 33 | 2.52 | 0.0166 | 0.0762 | 0.1601 | 0.0006 | 2.07 |
| 34 | 2.52 | 0.0176 | 0.0775 | 0.1621 | 0.0012 | 2.02 |
| 35 | 2.53 | 0.0169 | 0.0762 | 0.1599 | 0.0014 | 2.05 |
| 36 | 2.55 | 0.0169 | 0.0776 | 0.1631 | 0.0001 | 2.05 |
| 37 | 2.63 | 0.0259 | 0.1105 | 0.2302 | 0.0012 | 1.43 |
| 38 | 2.68 | 0.0246 | 0.1097 | 0.2299 | 0.0010 | 1.44 |
| 39 | 2.74 | 0.0221 | 0.1016 | 0.2136 | 0.0014 | 1.54 |
| 40 | 2.77 | 0.0185 | 0.0794 | 0.1659 | 0.0019 | 1.96 |
| 41 | 2.82 | 0.0198 | 0.0813 | 0.1690 | 0.0011 | 1.93 |
| 42 | 2.83 | 0.0192 | 0.0809 | 0.1685 | 0.0014 | 1.93 |
| 43 | 2.89 | 0.0499 | 0.1880 | 0.3852 | 0.0004 | 0.845 |
| 44 | 2.91 | 0.0526 | 0.1980 | 0.4056 | 0.0004 | 0.802 |
| 45 | 3.03 | 0.0179 | 0.0685 | 0.1408 | 0.0002 | 2.32 |
| 46 | 3.06 | 0.0308 | 0.1158 | 0.2374 | 0.0010 | 1.36 |
| 47 | 3.12 | 0.0291 | 0.1069 | 0.2186 | 0.0009 | 1.48 |
| 48 | 3.14 | 0.0146 | 0.0537 | 0.1099 | 0.0011 | 2.90 |
| 49 | 3.22 | 0.0148 | 0.0612 | 0.1272 | 0.0012 | 2.55 |
| 50 | 3.25 | 0.0174 | 0.0712 | 0.1478 | 0.0010 | 2.20 |
| 51 | 3.29 | 0.0188 | 0.0682 | 0.1395 | 0.0008 | 2.31 |
| 52 | 3.29 | 0.0198 | 0.0716 | 0.1465 | 0.0010 | 2.19 |
| 53 | 3.30 | 0.0166 | 0.0604 | 0.1236 | 0.0008 | 2.60 |
| 54 | 3.33 | 0.0187 | 0.0688 | 0.1410 | 0.0018 | 2.25 |
| 55 | 3.44 | 0.0192 | 0.0704 | 0.1439 | 0.0018 | 2.20 |
| 56 | 3.46 | 0.0225 | 0.0821 | 0.1678 | 0.0018 | 1.90 |
| 57 | 3.50 | 0.0230 | 0.0804 | 0.1637 | 0.0011 | 1.95 |
| 58 | 3.56 | 0.0261 | 0.0902 | 0.1835 | 0.0009 | 1.75 |
| 59 | 3.58 | 0.0248 | 0.0857 | 0.1745 | 0.0021 | 1.81 |
| 60 | 3.61 | 0.0236 | 0.0847 | 0.1731 | 0.0019 | 1.84 |
| 61 | 3.61 | 0.0236 | 0.0835 | 0.1703 | 0.0031 | 1.84 |
| 62 | 3.63 | 0.0243 | 0.0880 | 0.1799 | 0.0016 | 1.78 |
| 63 | 3.64 | 0.0273 | 0.0888 | 0.1795 | 0.0051 | 1.69 |
| 64 | 3.65 | 0.0291 | 0.1001 | 0.2035 | 0.0029 | 1.55 |
| 65 | 3.69 | 0.0283 | 0.0991 | 0.2017 | 0.0023 | 1.57 |
| 66 | 3.69 | 0.0285 | 0.0965 | 0.1958 | 0.0022 | 1.61 |
| 67 | 3.69 | 0.0318 | 0.1141 | 0.2329 | 0.0021 | 1.37 |
| 68 | 3.70 | 0.0303 | 0.1051 | 0.2137 | 0.0034 | 1.47 |
| 69 | 3.78 | 0.0131 | 0.0464 | 0.0945 | 0.0009 | 3.36 |
| 70 | 3.78 | 0.0147 | 0.0511 | 0.1039 | 0.0009 | 3.06 |
| 71 | 3.84 | 0.0331 | 0.1133 | 0.2301 | 0.0053 | 1.34 |
| 72 | 3.90 | 0.0304 | 0.1000 | 0.2023 | 0.0013 | 1.57 |
| 73 | 3.93 | 0.0402 | 0.1358 | 0.2753 | 0.0010 | 1.16 |
| 74 | 3.94 | 0.0416 | 0.1384 | 0.2800 | 0.0007 | 1.14 |
| 75 | 4.36 | 0.0398 | 0.1388 | 0.2823 | 0.0018 | 1.13 |
| 76 | 4.38 | 0.0449 | 0.1576 | 0.3207 | 0.0052 | 0.978 |
| 77 | 4.55 | 0.0487 | 0.1694 | 0.3444 | 0.0138 | 0.869 |
| 78 | 4.57 | 0.0502 | 0.1748 | 0.3554 | 0.0099 | 0.862 |
| 79 | 4.93 | 0.0815 | 0.2335 | 0.4652 | 0.0066 | 0.663 |
| 80 | 4.99 | 0.0940 | 0.2695 | 0.5371 | 0.0003 | 0.590 |
| 81 | 5.04 | 0.1329 | 0.3973 | 0.7958 | 0.0024 | 0.398 |
| 82 | 5.06 | 0.1310 | 0.3913 | 0.7838 | 0.0024 | 0.404 |
| 83 | 5.18 | 0.2025 | 0.6747 | 1.3667 | 0.0028 | 0.235 |
| 84 | 5.19 | 0.2045 | 0.6835 | 1.3850 | 0.0049 | 0.231 |
| 85 | 5.23 | 0.1849 | 0.6255 | 1.2693 | 0.0020 | 0.254 |
| 86 | 5.24 | 0.1917 | 0.6418 | 1.3010 | 0.0030 | 0.247 |
| 87 | 5.52 | 0.2217 | 0.7705 | 1.5685 | 0.0146 | 0.203 |
| 88 | 5.53 | 0.2411 | 0.8460 | 1.7237 | 0.0180 | 0.184 |
| 89 | 5.70 | 0.0127 | 0.0363 | 0.0724 | 0.0552 | 1.74 |
| 90 | 5.72 | 0.0127 | 0.0365 | 0.0728 | 0.0220 | 2.72 |
| 91 | 5.92 | 0.4333 | 1.5616 | 3.1909 | 0.0116 | 0.101 |
| 92 | 5.92 | 0.4034 | 1.4483 | 2.9583 | 0.0109 | 0.109 |
| 93 | 6.00 | 0.2111 | 0.7152 | 1.4525 | 0.0100 | 0.219 |
| 94 | 6.03 | 0.2498 | 0.8550 | 1.7382 | 0.0100 | 0.184 |
| 95 | 6.04 | 0.2456 | 0.8459 | 1.7207 | 0.0026 | 0.188 |
| 96 | 6.04 | 0.2538 | 0.8743 | 1.7785 | 0.0027 | 0.181 |
| 97 | 6.12 | 0.1611 | 0.5329 | 1.0798 | 0.0062 | 0.295 |
| 98 | 6.12 | 0.1821 | 0.5982 | 1.2112 | 0.0068 | 0.263 |
| 99 | 6.16 | 0.4837 | 1.5878 | 3.2145 | 0.0561 | 0.0968 |
| 100 | 6.17 | 0.5421 | 1.7668 | 3.5740 | 0.0440 | 0.0879 |
| 101 | 6.46 | 0.2066 | 0.6588 | 1.3295 | 0.0045 | 0.240 |
| 102 | 6.46 | 0.1559 | 0.5135 | 1.0399 | 0.0080 | 0.305 |
| 103 | 6.54 | 0.1997 | 0.6181 | 1.2433 | 0.0063 | 0.255 |
| 104 | 6.54 | 0.1917 | 0.6290 | 1.2730 | 0.0166 | 0.247 |
| 105 | 7.08 | 0.4629 | 1.4718 | 2.9686 | 0.0265 | 0.106 |
| 106 | 7.15 | 0.5342 | 1.6867 | 3.3996 | 0.0362 | 0.0924 |
| 107 | 7.23 | 0.3532 | 1.0257 | 2.0479 | 0.0105 | 0.154 |
| 108 | 7.26 | 0.6216 | 1.8497 | 3.7036 | 0.0947 | 0.0819 |
| 109 | 7.29 | 0.5788 | 1.7442 | 3.4973 | 0.0317 | 0.0896 |
| 110 | 7.41 | 0.3072 | 0.8853 | 1.7659 | 0.0191 | 0.176 |
| 111 | 7.80 | 0.6753 | 1.7747 | 3.4985 | 0.0306 | 0.0882 |
| 112 | 7.89 | 0.7601 | 2.0115 | 3.9703 | 0.0083 | 0.0788 |
| 113 | 7.96 | 1.0325 | 2.6672 | 5.2471 | 0.0417 | 0.0588 |
| 114 | 8.01 | 0.5934 | 1.5770 | 3.1139 | 0.0375 | 0.0986 |
| 115 | 8.08 | 0.6871 | 1.7938 | 3.5335 | 0.0797 | 0.0849 |
| 116 | 8.10 | 0.9528 | 2.4327 | 4.7783 | 0.0321 | 0.0646 |
| 117 | 8.12 | 0.9380 | 2.4020 | 4.7199 | 0.0239 | 0.0656 |
| 118 | 8.18 | 0.7294 | 1.8689 | 3.6729 | 0.0475 | 0.0830 |
| 119 | 8.56 | 0.6974 | 1.7449 | 3.4179 | 0.0673 | 0.0878 |
| 120 | 8.56 | 0.9768 | 2.4311 | 4.7593 | 0.0748 | 0.0635 |
| 121 | 8.61 | 0.7854 | 1.9491 | 3.8141 | 0.0389 | 0.0801 |
| 122 | 8.68 | 0.7853 | 1.9578 | 3.8331 | 0.1102 | 0.0770 |
| 123 | 8.84 | 0.6864 | 1.6932 | 3.3104 | 0.0497 | 0.0913 |
| 124 | 8.92 | 0.4733 | 1.1889 | 2.3294 | 0.0519 | 0.128 |
| 125 | 9.20 | 0.9698 | 2.3909 | 4.6725 | 0.0292 | 0.0658 |
| 126 | 9.46 | 0.7509 | 1.8230 | 3.5554 | 0.0112 | 0.0868 |

Over the whole mesh at 300 K, with the branches numbered by frequency and the means weighted by heat capacity:

| Branch | Mean THz | Heat capacity (kJ/(m³ K)) | Mean speed (km/s) | Mean width (THz) | Particle conductivity (mW/(m K)) |
| --- | --- | --- | --- | --- | --- |
| 1 | 0.72 | 12.9 | 1.520 | 0.0174 | 138.6 |
| 2 | 0.87 | 12.9 | 1.405 | 0.0216 | 111.6 |
| 3 | 0.98 | 12.8 | 1.308 | 0.0252 | 89.2 |
| 4 | 1.04 | 13.0 | 1.200 | 0.0281 | 72.9 |
| 5 | 1.11 | 13.0 | 1.207 | 0.0290 | 61.8 |
| 6 | 1.18 | 13.0 | 1.059 | 0.0354 | 37.2 |
| 7 | 1.25 | 12.9 | 0.855 | 0.0359 | 25.4 |
| 8 | 1.30 | 12.9 | 0.873 | 0.0403 | 22.4 |
| 9 | 1.38 | 12.9 | 0.887 | 0.0424 | 22.9 |
| 10 | 1.42 | 12.9 | 0.933 | 0.0442 | 22.3 |
| 11 | 1.51 | 12.9 | 1.012 | 0.0471 | 19.3 |
| 12 | 1.54 | 12.9 | 1.037 | 0.0505 | 18.4 |
| 13 | 1.65 | 12.9 | 0.693 | 0.0584 | 8.2 |
| 14 | 1.69 | 12.9 | 0.643 | 0.0636 | 6.8 |
| 15 | 1.77 | 12.9 | 0.420 | 0.0661 | 2.7 |
| 16 | 1.80 | 12.9 | 0.419 | 0.0659 | 2.6 |
| 17 | 1.85 | 12.9 | 0.441 | 0.0810 | 2.7 |
| 18 | 1.89 | 12.9 | 0.405 | 0.0763 | 2.9 |
| 19 | 1.92 | 12.9 | 0.421 | 0.0736 | 2.0 |
| 20 | 1.94 | 12.9 | 0.421 | 0.0722 | 2.2 |
| 21 | 2.00 | 12.9 | 0.291 | 0.0781 | 1.0 |
| 22 | 2.03 | 12.9 | 0.357 | 0.0826 | 1.6 |
| 23 | 2.11 | 12.9 | 0.448 | 0.0986 | 1.8 |
| 24 | 2.16 | 12.9 | 0.483 | 0.1009 | 2.1 |
| 25 | 2.25 | 12.9 | 0.240 | 0.0962 | 0.8 |
| 26 | 2.27 | 12.8 | 0.237 | 0.0982 | 0.8 |
| 27 | 2.31 | 12.8 | 0.249 | 0.1077 | 0.6 |
| 28 | 2.33 | 12.8 | 0.209 | 0.1092 | 0.4 |
| 29 | 2.36 | 12.8 | 0.159 | 0.1065 | 0.2 |
| 30 | 2.38 | 12.8 | 0.172 | 0.1092 | 0.3 |
| 31 | 2.44 | 12.8 | 0.250 | 0.0906 | 0.6 |
| 32 | 2.46 | 12.8 | 0.231 | 0.0927 | 0.5 |
| 33 | 2.50 | 12.8 | 0.208 | 0.0810 | 0.4 |
| 34 | 2.53 | 12.8 | 0.253 | 0.0839 | 0.6 |
| 35 | 2.57 | 12.8 | 0.255 | 0.0845 | 0.7 |
| 36 | 2.60 | 12.8 | 0.237 | 0.0906 | 0.6 |
| 37 | 2.63 | 12.8 | 0.233 | 0.0995 | 0.7 |
| 38 | 2.67 | 12.8 | 0.266 | 0.1005 | 0.8 |
| 39 | 2.70 | 12.8 | 0.219 | 0.0992 | 0.5 |
| 40 | 2.72 | 12.8 | 0.212 | 0.0983 | 0.4 |
| 41 | 2.78 | 12.8 | 0.252 | 0.1029 | 0.6 |
| 42 | 2.82 | 12.8 | 0.242 | 0.1062 | 0.4 |
| 43 | 2.90 | 12.8 | 0.405 | 0.1217 | 2.1 |
| 44 | 2.92 | 12.8 | 0.441 | 0.1212 | 2.6 |
| 45 | 3.02 | 12.7 | 0.602 | 0.0987 | 5.1 |
| 46 | 3.04 | 12.7 | 0.620 | 0.1015 | 5.6 |
| 47 | 3.12 | 12.7 | 0.308 | 0.0767 | 1.1 |
| 48 | 3.15 | 12.7 | 0.299 | 0.0749 | 1.1 |
| 49 | 3.18 | 12.7 | 0.255 | 0.0785 | 1.2 |
| 50 | 3.20 | 12.7 | 0.252 | 0.0753 | 1.1 |
| 51 | 3.25 | 12.7 | 0.408 | 0.0864 | 1.8 |
| 52 | 3.27 | 12.7 | 0.439 | 0.0876 | 2.0 |
| 53 | 3.32 | 12.7 | 0.248 | 0.0712 | 0.8 |
| 54 | 3.35 | 12.7 | 0.242 | 0.0753 | 0.9 |
| 55 | 3.40 | 12.7 | 0.216 | 0.0839 | 0.6 |
| 56 | 3.42 | 12.7 | 0.219 | 0.0826 | 0.6 |
| 57 | 3.47 | 12.7 | 0.227 | 0.0863 | 0.6 |
| 58 | 3.49 | 12.7 | 0.249 | 0.0848 | 0.8 |
| 59 | 3.54 | 12.7 | 0.226 | 0.0919 | 0.5 |
| 60 | 3.56 | 12.6 | 0.222 | 0.0963 | 0.5 |
| 61 | 3.60 | 12.6 | 0.250 | 0.1045 | 0.7 |
| 62 | 3.62 | 12.6 | 0.279 | 0.1074 | 0.7 |
| 63 | 3.64 | 12.6 | 0.183 | 0.1074 | 0.3 |
| 64 | 3.67 | 12.6 | 0.206 | 0.1063 | 0.4 |
| 65 | 3.69 | 12.6 | 0.186 | 0.1153 | 0.3 |
| 66 | 3.71 | 12.6 | 0.157 | 0.1153 | 0.2 |
| 67 | 3.77 | 12.6 | 0.209 | 0.1146 | 0.3 |
| 68 | 3.79 | 12.6 | 0.214 | 0.1142 | 0.4 |
| 69 | 3.81 | 12.6 | 0.218 | 0.1105 | 0.4 |
| 70 | 3.83 | 12.6 | 0.202 | 0.1132 | 0.4 |
| 71 | 3.86 | 12.6 | 0.216 | 0.1204 | 0.3 |
| 72 | 3.89 | 12.6 | 0.220 | 0.1137 | 0.4 |
| 73 | 4.01 | 12.6 | 0.288 | 0.1215 | 0.6 |
| 74 | 4.03 | 12.6 | 0.246 | 0.1227 | 0.5 |
| 75 | 4.42 | 12.5 | 0.155 | 0.1747 | 0.1 |
| 76 | 4.45 | 12.5 | 0.170 | 0.1891 | 0.1 |
| 77 | 4.54 | 12.4 | 0.099 | 0.2040 | 0.0 |
| 78 | 4.58 | 12.4 | 0.109 | 0.2173 | 0.0 |
| 79 | 4.82 | 12.4 | 0.322 | 0.3911 | 0.3 |
| 80 | 4.84 | 12.4 | 0.352 | 0.3901 | 0.3 |
| 81 | 4.92 | 12.3 | 0.482 | 0.3870 | 0.4 |
| 82 | 4.94 | 12.3 | 0.458 | 0.3865 | 0.4 |
| 83 | 5.35 | 12.2 | 0.290 | 0.6156 | 0.1 |
| 84 | 5.37 | 12.2 | 0.326 | 0.6279 | 0.2 |
| 85 | 5.43 | 12.2 | 0.611 | 0.5025 | 0.6 |
| 86 | 5.45 | 12.2 | 0.582 | 0.5197 | 0.6 |
| 87 | 5.62 | 12.2 | 0.171 | 0.5659 | 0.1 |
| 88 | 5.63 | 12.1 | 0.176 | 0.5634 | 0.1 |
| 89 | 5.71 | 12.1 | 0.218 | 0.4872 | 0.1 |
| 90 | 5.73 | 12.1 | 0.237 | 0.4557 | 0.1 |
| 91 | 5.82 | 12.1 | 0.554 | 0.8057 | 0.3 |
| 92 | 5.84 | 12.1 | 0.640 | 0.8974 | 0.4 |
| 93 | 5.96 | 12.0 | 0.374 | 1.0440 | 0.1 |
| 94 | 5.98 | 12.0 | 0.345 | 1.0357 | 0.1 |
| 95 | 6.10 | 12.0 | 0.346 | 1.0105 | 0.1 |
| 96 | 6.12 | 12.0 | 0.363 | 0.9866 | 0.1 |
| 97 | 6.19 | 12.0 | 0.375 | 1.1629 | 0.1 |
| 98 | 6.21 | 12.0 | 0.390 | 1.1731 | 0.1 |
| 99 | 6.30 | 11.9 | 0.693 | 0.8552 | 0.6 |
| 100 | 6.33 | 11.9 | 0.667 | 0.9102 | 0.6 |
| 101 | 6.49 | 11.9 | 0.621 | 0.7906 | 0.5 |
| 102 | 6.53 | 11.9 | 0.746 | 0.7746 | 0.9 |
| 103 | 6.65 | 11.8 | 0.698 | 0.9557 | 0.6 |
| 104 | 6.69 | 11.8 | 0.752 | 0.9808 | 0.6 |
| 105 | 6.95 | 11.7 | 0.963 | 1.2195 | 0.8 |
| 106 | 7.01 | 11.7 | 1.023 | 1.2790 | 0.7 |
| 107 | 7.18 | 11.7 | 0.623 | 1.5445 | 0.2 |
| 108 | 7.22 | 11.6 | 0.667 | 1.4941 | 0.3 |
| 109 | 7.36 | 11.6 | 0.752 | 1.5105 | 0.3 |
| 110 | 7.44 | 11.6 | 0.981 | 1.5140 | 0.6 |
| 111 | 7.62 | 11.5 | 1.017 | 1.6012 | 0.5 |
| 112 | 7.76 | 11.4 | 1.522 | 1.6339 | 1.3 |
| 113 | 7.98 | 11.4 | 0.750 | 1.7146 | 0.3 |
| 114 | 8.05 | 11.3 | 0.723 | 1.7065 | 0.3 |
| 115 | 8.18 | 11.3 | 0.767 | 1.7098 | 0.3 |
| 116 | 8.25 | 11.3 | 0.653 | 1.7732 | 0.2 |
| 117 | 8.33 | 11.2 | 0.808 | 1.7882 | 0.3 |
| 118 | 8.41 | 11.2 | 0.726 | 2.0733 | 0.2 |
| 119 | 8.52 | 11.2 | 0.584 | 2.0464 | 0.2 |
| 120 | 8.60 | 11.1 | 0.541 | 2.0917 | 0.1 |
| 121 | 8.70 | 11.1 | 0.670 | 1.8840 | 0.2 |
| 122 | 8.77 | 11.1 | 0.744 | 1.8372 | 0.2 |
| 123 | 8.92 | 11.0 | 0.651 | 1.8603 | 0.2 |
| 124 | 8.99 | 11.0 | 0.702 | 1.8421 | 0.2 |
| 125 | 9.23 | 10.9 | 0.582 | 2.0999 | 0.1 |
| 126 | 9.47 | 10.8 | 0.530 | 1.9076 | 0.1 |

The heat capacity comes to 1.56 MJ/(m³ K), and the last column to 0.739 W/(m K). The mean mode moves at 0.48 km/s and has a width of 0.48 THz, against a mean spacing between branches of 9.61/126 = 0.076 THz. Weighted by the particle conductivity, the median speed is 1.64 km/s, the median lifetime 8.5 ps and the median mean free path 14 nm.

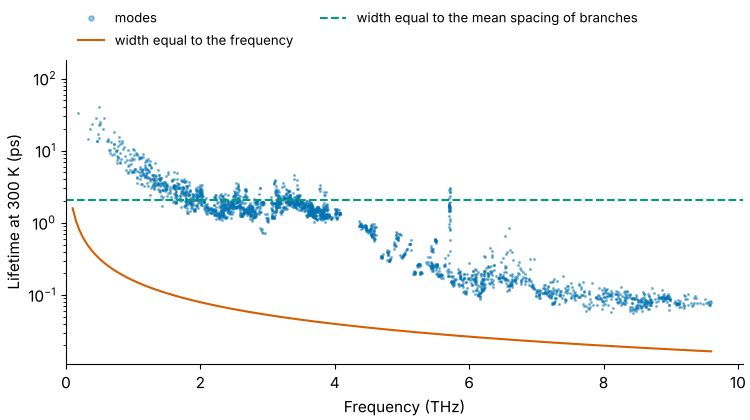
The lifetimes at 300 K of 2,500 modes of S27, picked at random from the mesh's distinct wave vectors. Modes below the dashed line overlap their neighbours, as do some above it where branches crowd. Below the solid line a mode would hardly oscillate, and none of those drawn lies there.

#### The conductivity

Conductivities are in W/(m K). x, y and z are the Cartesian axes in which the conventional cell's unit vectors are a = (1.000, 0.000, 0.000), b = (0.169, 0.986, 0.000), c = (0.237, 0.285, 0.929).

| T (K) | xx | yy | zz | yz | xz | xy | Mean as particles | Mean between branches | Mean in total | Width ÷ frequency, capped at 100%, mean by heat capacity |
| --- | --- | --- | --- | --- | --- | --- | --- | --- | --- | --- |
| 50 | 12.685 | 4.375 | 7.937 | 1.569 | −0.238 | −0.500 | 8.253 | 0.079 | 8.332 | 0.4% |
| 100 | 4.473 | 1.724 | 2.771 | 0.491 | −0.071 | −0.175 | 2.812 | 0.177 | 2.989 | 1.8% |
| 150 | 2.747 | 1.094 | 1.720 | 0.297 | −0.041 | −0.106 | 1.635 | 0.219 | 1.854 | 3.4% |
| 200 | 2.056 | 0.824 | 1.308 | 0.227 | −0.029 | −0.077 | 1.159 | 0.238 | 1.396 | 4.9% |
| 300 | 1.443 | 0.579 | 0.950 | 0.167 | −0.019 | −0.051 | 0.739 | 0.251 | 0.991 | 7.9% |
| 400 | 1.154 | 0.465 | 0.783 | 0.138 | −0.013 | −0.039 | 0.546 | 0.255 | 0.801 | 10.7% |
| 500 | 0.983 | 0.400 | 0.684 | 0.120 | −0.010 | −0.032 | 0.434 | 0.255 | 0.689 | 13.5% |
| 600 | 0.868 | 0.358 | 0.618 | 0.108 | −0.008 | −0.028 | 0.360 | 0.255 | 0.615 | 16.3% |
| 750 | 0.751 | 0.318 | 0.552 | 0.094 | −0.006 | −0.023 | 0.287 | 0.253 | 0.540 | 20.5% |
| 900 | 0.672 | 0.293 | 0.506 | 0.084 | −0.005 | −0.021 | 0.239 | 0.252 | 0.490 | 24.7% |

At 300 K the principal values are 0.513, 1.01 and 1.45, and the terms between branches give 25% of the mean. From 300 to 600 K the mean goes as T to the power −0.69, where particles with a classical heat capacity would give −1. The value at 50 K hangs on few modes, and is the least sure.

With the heat capacity C, the mean conductivity gives the diffusivity κ/C, which sets how fast a change of temperature spreads, and the effusivity √(κC), which sets how much heat a surface takes up.

| T (K) | κ (W/(m K)) | C (MJ/(m³ K)) | Diffusivity (mm²/s) | Effusivity (W √s/(m² K)) |
| --- | --- | --- | --- | --- |
| 100 | 2.99 | 1.15 | 2.61 | 1850 |
| 300 | 0.991 | 1.56 | 0.636 | 1240 |
| 600 | 0.615 | 1.62 | 0.380 | 1000 |

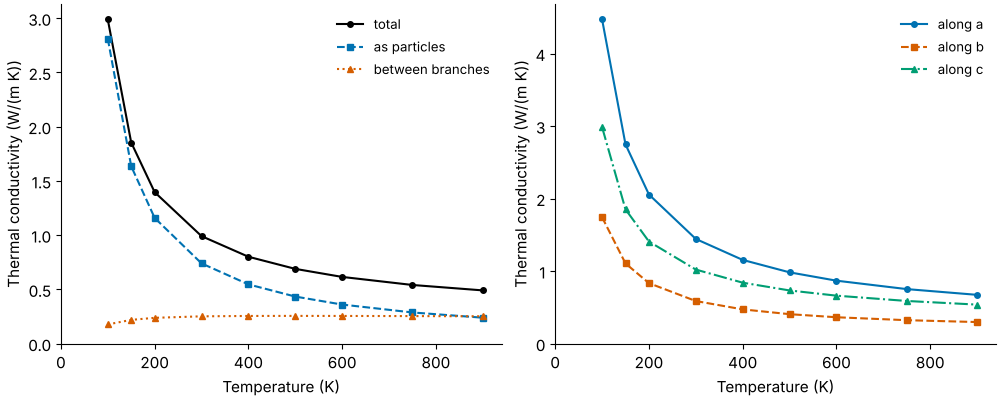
The lattice's thermal conductivity of S27, from the first run (on a mesh, with Lorentzian lines), as the mean over directions with its two parts (left), and in total along the conventional cell's axes (right).

#### Which phonons carry it

| Frequency (THz) | Particle conductivity at 300 K (mW/(m K)) |
| --- | --- |
| 0.00 to 0.48 | 81.9 |
| 0.48 to 0.96 | 317.1 |
| 0.96 to 1.44 | 198.2 |
| 1.44 to 1.92 | 71.8 |
| 1.92 to 2.40 | 12.5 |
| 2.40 to 2.88 | 11.5 |
| 2.88 to 3.37 | 20.8 |
| 3.37 to 3.85 | 7.5 |
| 3.85 to 4.33 | 1.8 |
| 4.33 to 4.81 | 0.8 |
| 4.81 to 5.29 | 1.1 |
| 5.29 to 5.77 | 1.7 |
| 5.77 to 6.25 | 1.4 |
| 6.25 to 6.73 | 3.2 |
| 6.73 to 7.21 | 2.4 |
| 7.21 to 7.69 | 1.8 |
| 7.69 to 8.17 | 1.8 |
| 8.17 to 8.65 | 1.2 |
| 8.65 to 9.13 | 0.8 |
| 9.13 to 9.62 | 0.2 |

| Mean free path up to (nm) | Share of the particle conductivity |
| --- | --- |
| 0.12 | 0.6% |
| 0.24 | 1.6% |
| 0.48 | 3.1% |
| 0.96 | 5.5% |
| 1.9 | 9.6% |
| 3.9 | 16.9% |
| 7.7 | 31.8% |
| 15 | 51.3% |
| 31 | 76.3% |
| 62 | 96.7% |

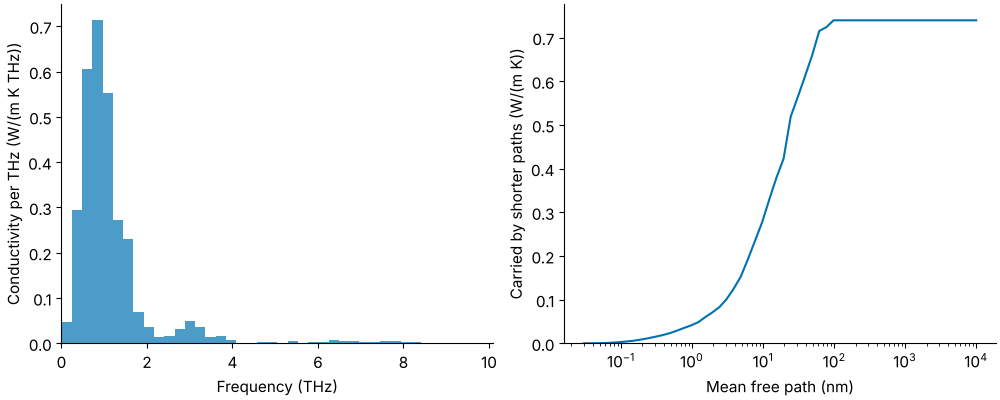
Which phonons of S27 carry the particle part of the conductivity at 300 K, by frequency (left) and accumulated over mean free path (right). Half of it comes from under 0.9 THz, and half from paths shorter than 14 nm.

Walls a distance L apart add a rate of about v/L to each mode. This is the mean conductivity with them, taking the terms between branches as unchanged, beside that of an isotopically pure crystal.

| T (K) | Large crystal | L = 10 nm | L = 30 nm | L = 100 nm | L = 1,000 nm | No isotopes |
| --- | --- | --- | --- | --- | --- | --- |
| 100 | 2.99 | 0.790 | 1.30 | 1.97 | 2.80 | 3.01 |
| 300 | 0.991 | 0.587 | 0.742 | 0.877 | 0.976 | 0.993 |
| 600 | 0.615 | 0.469 | 0.537 | 0.584 | 0.611 | 0.615 |

#### Convergence

At 300 K, as means over directions in W/(m K):

| Run | Wave vectors | Range of the constants (Å) | As particles | Between branches | Total |
| --- | --- | --- | --- | --- | --- |
| Main | 112 | 6.27 | 0.739 | 0.251 | 0.991 |
| Coarser mesh | 45 | 6.27 | 0.694 | 0.237 | 0.931 |
| Coarser mesh and shorter range | 45 | 5.14 | 0.675 | 0.237 | 0.911 |

The bar below also uses the test against r²SCAN+rVV10 that was made for the thermal expansion, in which the potential's harmonic forces were 1.02 times DFT's, and its anharmonic ones 0.99 times.

The runs' differences give an error bar on the mean at 300 K. Where the finer mesh gives more, what a mesh misses is taken to go as its spacing. The particle part goes as the harmonic constants to the power 3.5, over the square of the cubic ones, and the coherence roughly as the root of the harmonic ones. Scaling each set to match DFT's forces gives the last two rows.

| Source | Arithmetic | Change (W/(m K)) |
| --- | --- | --- |
| Mesh, carried on to an endless one | (0.991 − 0.931)/(∛(112/45) − 1) | 0.169 |
| Range of the constants | 0.911 − 0.931 | −0.020 |
| The potential against DFT, in the particle part | 0.739 × (0.99²/1.02^3.5 − 1) | −0.063 |
| The potential against DFT, in the coherence | 0.251 × (1/√1.02 − 1) | −0.002 |

The root of the sum of their squares is 0.181 W/(m K).

A finite mesh misses the longest sound waves, and relaxation times treat collisions that keep the crystal momentum as if they resisted the flow. Both tend to make the value too low, and leaving out four-phonon scattering and defects makes it too high.

### The polymorph's values

At 300 K the mean is 0.99 ± 0.18 W/(m K). That bar is the mean's alone, and covers the mesh and the range of the third-order constants, and the potential's difference from DFT. It doesn't cover the harmonic supercell's size, four-phonon scattering, the shift of frequencies with temperature or defects, which may matter more.

At 300 K S27 conducts 1.44, 0.587 and 1.02 W/(m K) along its conventional axes a, b and c. Half of its particle part comes from mean free paths under 14 nm, and grains of 30 nm would bring the mean down to 0.742 W/(m K).

The potential has no spins, so magnetic order, its heat capacity and its coupling to the lattice are left out. In S27 48% of the rms force at 600 K isn't harmonic, so its values at that temperature and above are rough. For Li in S27 53% of the rms force isn't harmonic at 300 K, so that element's motion is rough from there. No separate long-range electric term is added to the phonons, so the splitting of longitudinal from transverse optical modes is missing at Γ and rough near it. The values are for a perfect crystal, and assume that the phase survives at each temperature.



## Inelastic neutron scattering of polymorph S27

The phonons here are calculated in the learned interatomic potential that was used for the structure search.

A neutron that creates a phonon loses that phonon's energy, so the scattering at each momentum transfer Q maps the spectrum. For one mode of angular frequency ω and eigenvector e, the strength is |Σ b·exp(−Q·U·Q/2)·(Q·e)/√m|²·(n + 1)·ħ/(2ω). Σ runs over the primitive cell's N atoms, b is the natural element's coherent scattering length in pymatgen's table, U the atom's mean square displacement, m its mass and n the mode's occupation. The dynamical matrix is taken at Q with the atoms' positions in its phases, so e already holds the phase factor through which the atoms interfere. S(Q, E) is the sum of the strengths in an energy bin, averaged over the directions of Q, and divided by N and by the bin's width. Modes under 0.1 THz are left out.

### Polymorph S27

The phonons are the learned potential's, from a supercell of 294 atoms. In each of 40 shells of Q, 0.25 1/Å thick, 100 vectors were drawn at random. The table gives S(Q, E) in thousandths of fm² per meV and atom, averaged over ranges of Q in 1/Å. Empty rows are skipped. Below the optical modes the scattering comes from few of the vectors, and is the least sure. Warming fills the low modes, but its thermal factor also weakens every one-phonon line, so the warm spectrum can lie under the cold one at high energies.

| Energy (meV) | 20 K, Q 0 to 2 | 20 K, Q 2 to 4 | 20 K, Q 4 to 6 | 20 K, Q 6 to 8 | 20 K, Q 8 to 10 | 300 K, Q 2 to 10 |
| --- | --- | --- | --- | --- | --- | --- |
| 0.0 to 1.0 | 1.2 | 7.4 | 20.8 | 53.5 | 74.1 | 190.3 |
| 1.0 to 2.1 | 1.5 | 26.4 | 93.7 | 110.3 | 211.1 | 482.6 |
| 2.1 to 3.1 | 2.5 | 48.0 | 127.9 | 120.4 | 247.3 | 500.0 |
| 3.1 to 4.1 | 4.9 | 53.1 | 106.5 | 214.0 | 325.6 | 510.4 |
| 4.1 to 5.2 | 7.8 | 76.3 | 168.4 | 303.4 | 466.5 | 612.2 |
| 5.2 to 6.2 | 7.5 | 67.7 | 168.4 | 321.8 | 503.5 | 555.7 |
| 6.2 to 7.2 | 7.1 | 62.7 | 146.2 | 301.1 | 442.8 | 433.7 |
| 7.2 to 8.3 | 9.4 | 73.3 | 194.1 | 364.5 | 530.0 | 470.6 |
| 8.3 to 9.3 | 6.1 | 53.2 | 127.5 | 218.8 | 338.0 | 272.4 |
| 9.3 to 10.3 | 9.8 | 79.7 | 195.6 | 345.5 | 493.1 | 380.5 |
| 10.3 to 11.4 | 9.1 | 57.6 | 162.9 | 273.3 | 413.9 | 283.7 |
| 11.4 to 12.4 | 4.4 | 38.1 | 97.3 | 167.4 | 241.2 | 163.9 |
| 12.4 to 13.4 | 6.3 | 47.9 | 121.9 | 217.3 | 324.7 | 197.8 |
| 13.4 to 14.5 | 5.6 | 43.5 | 112.1 | 200.1 | 313.2 | 173.4 |
| 14.5 to 15.5 | 6.9 | 49.9 | 132.6 | 240.7 | 362.6 | 191.6 |
| 15.5 to 16.5 | 3.6 | 37.7 | 94.4 | 162.8 | 259.5 | 135.4 |
| 16.5 to 17.6 | 0.8 | 8.3 | 20.9 | 39.9 | 59.4 | 31.2 |
| 17.6 to 18.6 | 0.9 | 8.4 | 21.8 | 41.5 | 60.0 | 29.2 |
| 18.6 to 19.6 | 2.2 | 13.4 | 36.7 | 63.5 | 102.8 | 47.3 |
| 19.6 to 20.7 | 2.6 | 13.2 | 33.8 | 65.9 | 107.4 | 46.7 |
| 20.7 to 21.7 | 1.2 | 5.9 | 15.0 | 24.8 | 43.6 | 17.9 |
| 21.7 to 22.7 | 3.2 | 13.6 | 38.6 | 67.1 | 93.5 | 41.5 |
| 22.7 to 23.8 | 4.2 | 18.6 | 52.6 | 100.7 | 140.2 | 57.6 |
| 23.8 to 24.8 | 3.0 | 11.6 | 31.6 | 59.1 | 86.5 | 33.8 |
| 24.8 to 25.8 | 3.2 | 15.3 | 38.4 | 67.9 | 101.5 | 38.7 |
| 25.8 to 26.9 | 2.1 | 9.6 | 26.4 | 47.7 | 67.7 | 26.5 |
| 26.9 to 27.9 | 1.8 | 9.1 | 23.7 | 46.5 | 64.7 | 24.5 |
| 27.9 to 28.9 | 1.0 | 5.5 | 11.5 | 22.3 | 30.4 | 11.3 |
| 28.9 to 30.0 | 1.2 | 6.9 | 19.2 | 34.6 | 40.6 | 15.6 |
| 30.0 to 31.0 | 1.0 | 6.9 | 16.7 | 26.7 | 37.9 | 13.3 |
| 31.0 to 32.0 | 0.7 | 5.0 | 12.6 | 23.4 | 27.5 | 10.3 |
| 32.0 to 33.1 | 0.6 | 4.6 | 10.5 | 16.5 | 24.5 | 8.4 |
| 33.1 to 34.1 | 1.2 | 7.9 | 21.2 | 35.1 | 43.4 | 16.6 |
| 34.1 to 35.1 | 1.4 | 8.8 | 20.1 | 33.7 | 46.0 | 16.1 |
| 35.1 to 36.2 | 1.3 | 8.0 | 18.6 | 30.7 | 42.1 | 14.1 |
| 36.2 to 37.2 | 0.7 | 4.4 | 11.4 | 18.5 | 24.2 | 8.0 |
| 37.2 to 38.2 | 0.4 | 2.5 | 5.9 | 10.3 | 12.1 | 4.2 |
| 38.2 to 39.3 | 0.3 | 2.0 | 4.3 | 6.4 | 8.9 | 2.9 |
| 39.3 to 40.3 | 0.2 | 0.8 | 2.2 | 3.3 | 4.4 | 1.4 |

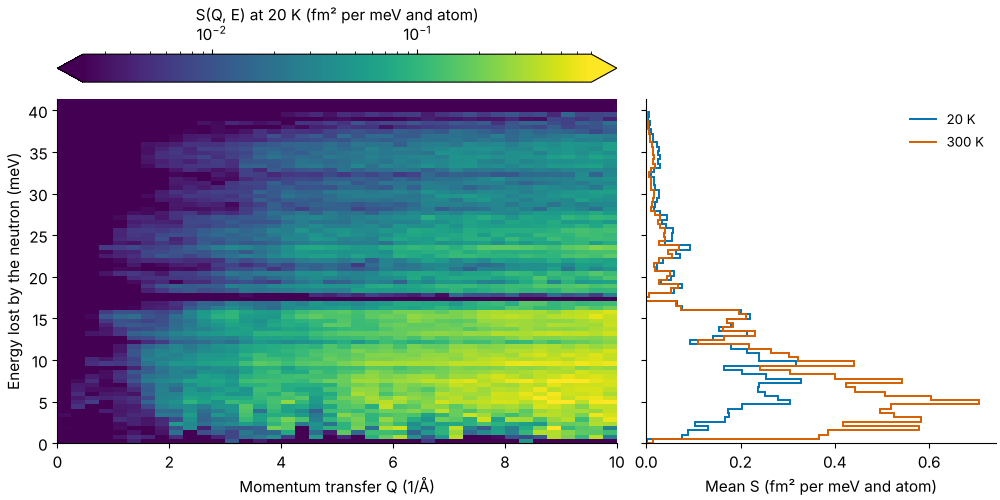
The coherent one-phonon scattering by a powder of S27 at 20 K (left, on a logarithmic scale), and its mean over Q from 2 to 10 1/Å at two temperatures (right). The speckle comes from sampling 100 vectors in each shell of Q.

These are the peaks of the mean spectrum at 20 K. A peak is a bin, 0.52 meV wide, that stands over three combined standard errors above the dip between it and any higher one. The search starts after the first bin that lies wholly above 0.1 THz, and at most the ten highest are listed.

| Energy (meV) | THz | S (fm² per meV and atom) | Standard error of S over ten batches of directions |
| --- | --- | --- | --- |
| 4.9 | 1.19 | 0.3048 | ±0.0143 |
| 7.5 | 1.81 | 0.3278 | ±0.0077 |
| 9.6 | 2.31 | 0.3183 | ±0.0060 |
| 13.2 | 3.19 | 0.2137 | ±0.0051 |
| 15.2 | 3.69 | 0.2206 | ±0.0041 |
| 18.9 | 4.56 | 0.0762 | ±0.0016 |
| 20.4 | 4.94 | 0.0580 | ±0.0017 |
| 23.5 | 5.69 | 0.0934 | ±0.0032 |
| 25.6 | 6.18 | 0.0569 | ±0.0016 |
| 27.1 | 6.56 | 0.0434 | ±0.0012 |

### Limits

As a test, six supercells were drawn from the harmonic phonons' own distribution of displacements, with zero-point motion. This is the rms force that the harmonic constants miss in them, as a share of the whole, at the first of 100, 300 and 600 K where it passes 40%. A large share need not shift an element's mean frequency much.

| T (K) | All atoms of S27 | Li | Fe | Br | Sn |
| --- | --- | --- | --- | --- | --- |
| 300 | 36% | 53% | 32% | 34% | 25% |
| 600 | 48% | 66% | 46% | 46% | 30% |

The bars cover the sampling alone. Incoherent scattering, absorption, scattering by several phonons and the modes' widths are left out, as is which Q and E an instrument can reach. In S27 48% of the rms force at 600 K isn't harmonic, so its values at that temperature and above are rough. For Li in S27 53% of the rms force isn't harmonic at 300 K, so that element's motion is rough from there. No separate long-range electric term is added to the phonons, so the splitting of longitudinal from transverse optical modes is missing at Γ and rough near it. The potential has no spins, and magnetic scattering is left out.

## Powder patterns and thermal motion of polymorph S27

DFT here is VASP in r²SCAN+rVV10.

The phonons here are calculated in the learned interatomic potential that was used for the structure search.

A powder pattern is how a laboratory would recognise the phase. The lines' places follow from the cell by Bragg's law, λ = 2d sin θ, and their strengths from the structure factor F = Σ f·exp(−2π² g·U·g)·exp(2πi g·r), summed over the atoms. Here g is the reciprocal vector of length 1/d, r an atom's place, U its tensor of mean square displacements, and f its scattering strength. For X-rays f starts at the atomic number and falls with sin θ/λ, and for neutrons it's a fixed length, which doesn't grow with the atomic number. Both come from standard tables for neutral, natural atoms. The wavelength is set to λ = 1.5406 Å (copper Kα₁) throughout.

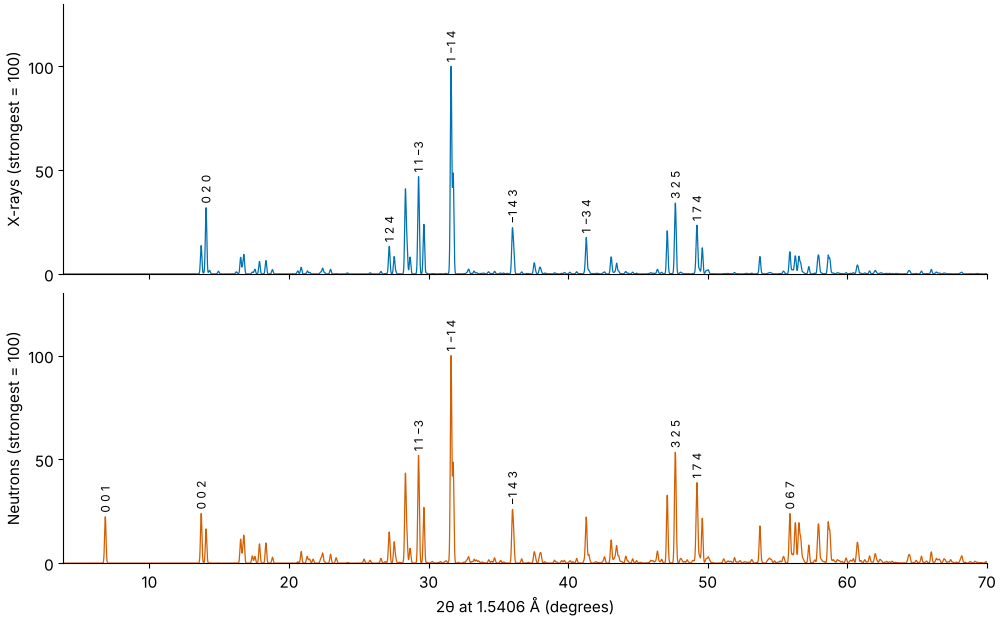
The calculated powder pattern of S27, for X-rays (top) and neutrons (bottom). Lines are given a full width of 0.12°, and some strong peaks are labelled, in the conventional cell of S27, by the reflection that adds the most at their top.

### Polymorph S27

DFT's static cell, in P-1, has a = 6.513, b = 13.211 and c = 13.735 Å, with α = 71.3°, β = 76.3° and γ = 80.3°. The thermal strain comes from the learned potential's phonons in twelve strained cells. To first order it is the elastic compliance times Σ E·γ/V, where E is a mode's energy with its zero-point part, γ its Grüneisen tensor and V the volume. At 300 K that gives 0.97%, 1.07% and 1.10% along a, b and c. The cell then has a = 6.576, b = 13.352 and c = 13.886 Å, with α = 71.3°, β = 76.4° and γ = 80.3°, which is 3.2% larger in volume. The fractional coordinates are left as DFT's.

#### Thermal motion

An atom of mass m has U = Σ E·e·e*/(m·ω²), averaged over the mesh's wave vectors and summed over the branches, where E is a mode's energy with its zero-point part and e the atom's part of its eigenvector. These come from the learned potential's harmonic phonons, on a mesh of 12×6×6. A finite mesh misses a little of the longest waves' motion. At 300 K the distinct sites have the following, in Å², with B = 8π²U for the mean.

| Element and Wyckoff letter | x | y | z | Least U | Middle | Greatest | Mean U | B |
| --- | --- | --- | --- | --- | --- | --- | --- | --- |
| Li i | 0.7424 | 0.2500 | 0.8531 | 0.0256 | 0.0278 | 0.0491 | 0.0342 | 2.70 |
| Li i | 0.5955 | 0.2497 | 0.1474 | 0.0250 | 0.0277 | 0.0467 | 0.0331 | 2.62 |
| Li i | 0.3105 | 0.2504 | 0.7131 | 0.0254 | 0.0291 | 0.0486 | 0.0344 | 2.71 |
| Li i | 0.0253 | 0.2505 | 0.2870 | 0.0250 | 0.0299 | 0.0507 | 0.0352 | 2.78 |
| Fe i | 0.4589 | 0.2498 | 0.4187 | 0.0138 | 0.0147 | 0.0246 | 0.0177 | 1.40 |
| Fe i | 0.8776 | 0.2491 | 0.5820 | 0.0138 | 0.0147 | 0.0241 | 0.0175 | 1.39 |
| Br i | 0.0518 | 0.3722 | 0.8254 | 0.0141 | 0.0209 | 0.0231 | 0.0194 | 1.53 |
| Br i | 0.6570 | 0.6284 | 0.7395 | 0.0152 | 0.0209 | 0.0237 | 0.0199 | 1.57 |
| Br i | 0.1870 | 0.3653 | 0.5316 | 0.0143 | 0.0162 | 0.0209 | 0.0171 | 1.35 |
| Br i | 0.8668 | 0.1282 | 0.0354 | 0.0137 | 0.0203 | 0.0231 | 0.0191 | 1.50 |
| Br i | 0.0871 | 0.6297 | 0.8937 | 0.0143 | 0.0199 | 0.0222 | 0.0188 | 1.48 |
| Br i | 0.6376 | 0.3703 | 0.6707 | 0.0156 | 0.0205 | 0.0232 | 0.0198 | 1.56 |
| Br i | 0.5761 | 0.8718 | 0.1055 | 0.0143 | 0.0194 | 0.0231 | 0.0189 | 1.49 |
| Br i | 0.2867 | 0.1277 | 0.1752 | 0.0143 | 0.0196 | 0.0228 | 0.0189 | 1.49 |
| Br i | 0.4149 | 0.8666 | 0.4022 | 0.0139 | 0.0163 | 0.0213 | 0.0172 | 1.36 |
| Br i | 0.2493 | 0.6342 | 0.5971 | 0.0142 | 0.0164 | 0.0218 | 0.0175 | 1.38 |
| Br i | 0.8516 | 0.8654 | 0.5318 | 0.0147 | 0.0159 | 0.0205 | 0.0170 | 1.34 |
| Br i | 0.9954 | 0.1282 | 0.7397 | 0.0154 | 0.0201 | 0.0234 | 0.0196 | 1.55 |
| Br i | 0.3022 | 0.8716 | 0.6699 | 0.0158 | 0.0196 | 0.0239 | 0.0197 | 1.56 |
| Br i | 0.4707 | 0.3714 | 0.9655 | 0.0137 | 0.0214 | 0.0230 | 0.0194 | 1.53 |
| Sn i | 0.1688 | 0.2496 | 0.0003 | 0.0119 | 0.0125 | 0.0190 | 0.0145 | 1.14 |

| T (K) | Mean U of Li | Mean U of Fe | Mean U of Br | Mean U of Sn |
| --- | --- | --- | --- | --- |
| 0 | 0.0113 | 0.0026 | 0.0025 | 0.0016 |
| 100 | 0.0157 | 0.0065 | 0.0067 | 0.0051 |
| 200 | 0.0243 | 0.0119 | 0.0126 | 0.0097 |
| 300 | 0.0342 | 0.0176 | 0.0187 | 0.0145 |
| 400 | 0.0445 | 0.0234 | 0.0249 | 0.0192 |
| 600 | 0.0656 | 0.0349 | 0.0372 | 0.0288 |
| 900 | 0.0976 | 0.0523 | 0.0558 | 0.0431 |

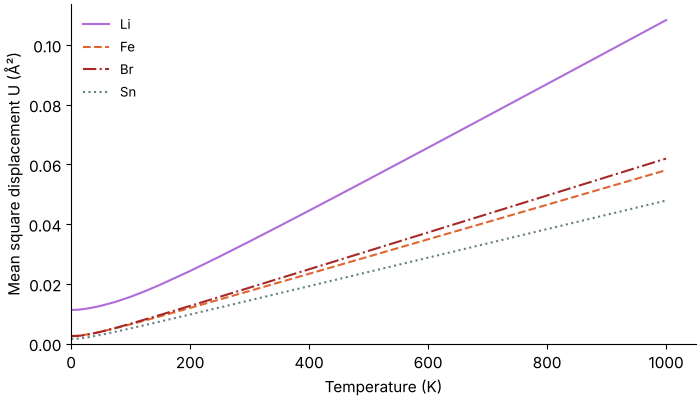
The harmonic mean square displacement along one direction in S27, averaged over directions and over each element's atoms. What remains at 0 K is zero-point motion.

#### The strongest X-ray line, worked through

For 1 −1 4, d = 2.8274 Å, so 2θ = 31.62° and sin θ/λ = 0.1768 per Å. Each element's sum is over its atoms in the calculated cell of 42, and holds their phases and thermal factors.

| Element | f (electrons) | Sum, real part | Imaginary part |
| --- | --- | --- | --- |
| Li | 1.81 | 6.435 | 0.000 |
| Fe | 20.85 | 3.278 | 0.000 |
| Br | 28.81 | 21.859 | 0.000 |
| Sn | 41.68 | 1.694 | 0.000 |

Adding f times each sum gives |F| = 780.3 electrons. The line's strength is |F|² times the number of equivalent reflections, 2, times the Lorentz and polarisation factor (1 + cos²2θ)/(sin²θ·cos θ) = 24.2. Neutrons have the same form without the factor 1 + cos²2θ.

#### Lines

From 2θ = 3.1° to 70°, 258 distinct reflections reach 1% of the strongest for X-rays or for neutrons. These are the 150 strongest. Reflections that overlap are listed apart.

| h k l | d (Å) | 2θ (°) | Equivalents | X-ray F (electrons) | X-ray strength (strongest = 100) | Neutron F (fm) | Neutron strength (strongest = 100) |
| --- | --- | --- | --- | --- | --- | --- | --- |
| 0 0 1 | 12.9057 | 6.84 | 2 | 3.8 | 0.1 | 26.7 | 45.3 |
| 0 0 2 | 6.4529 | 13.71 | 2 | 171.5 | 27.5 | 48.2 | 37.1 |
| 0 2 1 | 6.4473 | 13.72 | 2 | 5.6 | 0.0 | 27.0 | 11.6 |
| 0 2 0 | 6.2928 | 14.06 | 2 | 268.7 | 64.1 | 46.9 | 33.4 |
| 1 1 1 | 6.1809 | 14.32 | 2 | 57.4 | 2.8 | 4.1 | 0.3 |
| 1 1 0 | 5.9224 | 14.95 | 2 | 58.6 | 2.7 | 4.3 | 0.3 |
| 0 2 2 | 5.3552 | 16.54 | 2 | 158.2 | 16.0 | 46.0 | 23.3 |
| 1 0 −1 | 5.3090 | 16.69 | 2 | 94.7 | 5.6 | 27.4 | 8.1 |
| 1 1 2 | 5.2816 | 16.77 | 2 | 167.7 | 17.4 | 48.5 | 25.2 |
| 0 2 −1 | 5.0994 | 17.38 | 2 | 3.4 | 0.0 | 26.3 | 6.9 |
| 1 0 2 | 5.0460 | 17.56 | 2 | 87.1 | 4.3 | 25.9 | 6.6 |
| −1 1 1 | 4.9549 | 17.89 | 2 | 148.9 | 12.0 | 44.6 | 18.9 |
| 1 1 −1 | 4.8307 | 18.35 | 2 | 158.8 | 13.0 | 46.8 | 19.7 |
| 1 2 2 | 4.7115 | 18.82 | 2 | 87.1 | 3.7 | 26.0 | 5.8 |
| 0 0 3 | 4.3019 | 20.63 | 2 | 86.1 | 3.0 | 13.6 | 1.3 |
| 1 −1 2 | 4.2514 | 20.88 | 2 | 125.2 | 6.2 | 40.2 | 11.3 |
| 1 1 3 | 4.1692 | 21.29 | 2 | 17.4 | 0.1 | 28.4 | 5.4 |
| 0 2 3 | 4.1634 | 21.32 | 2 | 86.2 | 2.8 | 13.6 | 1.2 |
| −1 2 1 | 4.1306 | 21.50 | 2 | 63.7 | 1.5 | 21.2 | 3.0 |
| −1 1 2 | 4.0865 | 21.73 | 2 | 0.3 | 0.0 | 24.5 | 3.9 |
| 1 2 −1 | 3.9888 | 22.27 | 2 | 70.9 | 1.7 | 22.9 | 3.2 |
| 0 2 −2 | 3.9632 | 22.42 | 2 | 123.9 | 5.2 | 39.5 | 9.5 |
| 1 3 2 | 3.8669 | 22.98 | 2 | 118.2 | 4.5 | 38.9 | 8.8 |
| 1 1 −2 | 3.8013 | 23.38 | 2 | 29.4 | 0.3 | 30.8 | 5.3 |
| 1 3 3 | 3.5059 | 25.38 | 2 | 18.9 | 0.1 | 28.6 | 3.9 |
| −1 3 1 | 3.3498 | 26.59 | 2 | 87.4 | 1.8 | 32.4 | 4.6 |
| 1 0 −3 | 3.2793 | 27.17 | 2 | 249.4 | 14.1 | 60.1 | 15.2 |
| 1 2 4 | 3.2753 | 27.21 | 2 | 247.1 | 13.8 | 59.6 | 14.9 |
| 2 0 1 | 3.2364 | 27.54 | 2 | 262.0 | 15.2 | 63.3 | 16.4 |
| 1 3 −1 | 3.2363 | 27.54 | 2 | 81.2 | 1.5 | 31.1 | 4.0 |
| 0 4 2 | 3.2236 | 27.65 | 2 | 92.0 | 1.9 | 33.1 | 4.5 |
| 0 4 0 | 3.1464 | 28.34 | 2 | 610.0 | 77.3 | 146.3 | 83.2 |
| −1 2 3 | 3.1354 | 28.44 | 2 | 267.6 | 14.8 | 57.7 | 12.9 |
| 1 0 4 | 3.1335 | 28.46 | 2 | 262.7 | 14.2 | 56.6 | 12.4 |
| 2 2 1 | 3.1103 | 28.68 | 2 | 283.7 | 16.3 | 61.4 | 14.3 |
| 1 1 −3 | 3.0491 | 29.27 | 2 | 511.4 | 50.7 | 124.6 | 56.7 |
| 1 3 4 | 3.0451 | 29.31 | 2 | 512.5 | 50.8 | 124.9 | 56.9 |
| 2 −1 1 | 3.0088 | 29.67 | 2 | 504.0 | 47.8 | 122.7 | 53.6 |
| −1 3 3 | 2.8281 | 31.61 | 2 | 776.3 | 99.0 | 177.0 | 99.1 |
| 1 −1 4 | 2.8274 | 31.62 | 2 | 780.3 | 100.0 | 177.8 | 100.0 |
| 1 −3 2 | 2.8249 | 31.65 | 2 | 94.1 | 1.5 | 34.7 | 3.8 |
| 2 3 1 | 2.8143 | 31.77 | 2 | 765.2 | 95.2 | 175.1 | 96.1 |
| 2 3 3 | 2.7345 | 32.72 | 2 | 80.2 | 1.0 | 29.4 | 2.6 |
| 1 2 −3 | 2.7241 | 32.85 | 2 | 129.1 | 2.5 | 34.1 | 3.4 |
| 1 4 4 | 2.7206 | 32.89 | 2 | 126.8 | 2.4 | 33.5 | 3.3 |
| 2 −2 1 | 2.6911 | 33.27 | 2 | 137.0 | 2.8 | 36.2 | 3.8 |
| 0 2 5 | 2.6788 | 33.42 | 2 | 69.6 | 0.7 | 33.0 | 3.1 |
| 2 −1 3 | 2.6105 | 34.32 | 2 | 99.9 | 1.4 | 34.3 | 3.2 |
| 0 0 5 | 2.5811 | 34.73 | 2 | 107.2 | 1.5 | 42.2 | 4.7 |
| −1 4 3 | 2.4925 | 36.00 | 2 | 400.7 | 19.9 | 94.8 | 22.3 |
| 1 −2 4 | 2.4924 | 36.00 | 2 | 396.7 | 19.5 | 93.8 | 21.9 |
| 2 4 1 | 2.4863 | 36.10 | 2 | 422.6 | 22.0 | 100.1 | 24.8 |
| 2 3 −1 | 2.4484 | 36.67 | 2 | 129.9 | 2.0 | 42.0 | 4.2 |
| 1 3 −3 | 2.3933 | 37.55 | 2 | 224.0 | 5.7 | 49.7 | 5.7 |
| 1 5 4 | 2.3906 | 37.59 | 2 | 229.1 | 5.9 | 51.0 | 6.0 |
| −2 3 1 | 2.3858 | 37.67 | 2 | 118.2 | 1.6 | 39.4 | 3.6 |
| 2 −3 1 | 2.3681 | 37.97 | 2 | 221.4 | 5.4 | 49.9 | 5.6 |
| 0 4 5 | 2.3628 | 38.05 | 2 | 170.6 | 3.2 | 58.3 | 7.6 |
| −1 5 1 | 2.3063 | 39.02 | 2 | 100.3 | 1.0 | 36.7 | 2.9 |
| 1 1 6 | 2.2668 | 39.73 | 2 | 113.0 | 1.3 | 36.4 | 2.8 |
| 2 5 3 | 2.2196 | 40.61 | 2 | 150.4 | 2.1 | 48.0 | 4.6 |
| −1 3 5 | 2.1875 | 41.24 | 2 | 147.6 | 2.0 | 45.4 | 4.0 |
| 1 −3 4 | 2.1849 | 41.29 | 2 | 368.7 | 12.4 | 89.1 | 15.4 |
| −1 5 3 | 2.1847 | 41.29 | 2 | 363.8 | 12.1 | 87.9 | 15.0 |
| 2 5 1 | 2.1827 | 41.33 | 2 | 357.9 | 11.7 | 86.9 | 14.6 |
| 0 2 −5 | 2.1752 | 41.48 | 2 | 189.5 | 3.3 | 64.1 | 7.9 |
| 3 2 3 | 2.1203 | 42.61 | 2 | 138.4 | 1.6 | 49.8 | 4.6 |
| 1 4 −3 | 2.0987 | 43.07 | 2 | 332.4 | 9.2 | 83.7 | 12.6 |
| 1 6 4 | 2.0966 | 43.11 | 2 | 328.0 | 8.9 | 82.7 | 12.3 |
| 2 −3 3 | 2.0897 | 43.26 | 2 | 119.5 | 1.2 | 40.5 | 2.9 |
| −2 1 4 | 2.0855 | 43.35 | 2 | 115.0 | 1.1 | 43.4 | 3.4 |
| 2 −4 1 | 2.0798 | 43.48 | 2 | 352.0 | 10.1 | 89.1 | 14.1 |
| 3 2 0 | 2.0733 | 43.62 | 2 | 178.0 | 2.6 | 60.2 | 6.4 |
| 2 1 6 | 2.0504 | 44.13 | 2 | 147.9 | 1.7 | 52.2 | 4.7 |
| 1 −1 6 | 2.0290 | 44.62 | 2 | 139.6 | 1.5 | 44.1 | 3.3 |
| 1 −5 2 | 2.0170 | 44.90 | 2 | 103.1 | 0.8 | 38.5 | 2.5 |
| 3 4 3 | 1.9561 | 46.38 | 2 | 192.8 | 2.6 | 64.9 | 6.7 |
| −2 3 4 | 1.9545 | 46.42 | 2 | 168.5 | 2.0 | 58.2 | 5.3 |
| 2 5 −1 | 1.9431 | 46.71 | 2 | 142.4 | 1.4 | 47.1 | 3.5 |
| 0 2 7 | 1.9279 | 47.10 | 2 | 760.2 | 39.3 | 196.6 | 59.6 |
| 0 6 5 | 1.9267 | 47.13 | 2 | 177.2 | 2.1 | 62.3 | 6.0 |
| 3 0 −2 | 1.9067 | 47.66 | 2 | 768.9 | 39.1 | 201.1 | 61.2 |
| 3 2 5 | 1.9046 | 47.71 | 2 | 771.5 | 39.3 | 201.8 | 61.5 |
| −2 5 1 | 1.8910 | 48.08 | 2 | 119.9 | 0.9 | 41.6 | 2.6 |
| 0 2 −6 | 1.8745 | 48.53 | 2 | 71.1 | 0.3 | 47.1 | 3.3 |
| 2 −1 6 | 1.8531 | 49.12 | 2 | 139.2 | 1.2 | 51.0 | 3.7 |
| 1 5 −3 | 1.8502 | 49.21 | 2 | 643.1 | 25.5 | 170.6 | 41.7 |
| 1 7 4 | 1.8486 | 49.25 | 2 | 644.9 | 25.5 | 171.2 | 41.9 |
| 3 4 0 | 1.8469 | 49.30 | 2 | 161.8 | 1.6 | 57.3 | 4.7 |
| 0 0 7 | 1.8437 | 49.39 | 2 | 178.9 | 2.0 | 41.6 | 2.5 |
| 2 −5 1 | 1.8359 | 49.62 | 2 | 637.8 | 24.6 | 170.3 | 41.0 |
| 3 2 −2 | 1.8273 | 49.87 | 2 | 179.5 | 1.9 | 43.2 | 2.6 |
| 3 4 5 | 1.8252 | 49.93 | 2 | 176.9 | 1.9 | 42.5 | 2.5 |
| −3 2 2 | 1.8222 | 50.01 | 2 | 180.4 | 1.9 | 43.6 | 2.7 |
| 3 0 5 | 1.8208 | 50.06 | 2 | 183.6 | 2.0 | 44.4 | 2.8 |
| 0 6 6 | 1.7851 | 51.13 | 2 | 64.1 | 0.2 | 45.2 | 2.8 |
| 0 4 −5 | 1.7593 | 51.93 | 2 | 125.2 | 0.9 | 49.3 | 3.2 |
| 2 7 1 | 1.7048 | 53.72 | 2 | 331.3 | 5.5 | 97.0 | 11.7 |
| 1 −5 4 | 1.7041 | 53.75 | 2 | 342.4 | 5.9 | 100.7 | 12.6 |
| −1 7 3 | 1.7037 | 53.76 | 2 | 339.3 | 5.8 | 99.6 | 12.3 |
| 1 7 −1 | 1.6849 | 54.41 | 2 | 120.3 | 0.7 | 44.4 | 2.4 |
| 3 −4 0 | 1.6805 | 54.57 | 2 | 139.8 | 1.0 | 52.3 | 3.3 |
| −2 2 6 | 1.6571 | 55.40 | 2 | 180.4 | 1.5 | 54.9 | 3.6 |
| 2 2 8 | 1.6555 | 55.46 | 2 | 183.9 | 1.6 | 56.1 | 3.7 |
| 1 6 −3 | 1.6444 | 55.87 | 2 | 254.1 | 3.0 | 70.8 | 5.8 |
| 0 2 −7 | 1.6443 | 55.87 | 2 | 427.7 | 8.4 | 128.8 | 19.3 |
| 0 6 7 | 1.6434 | 55.90 | 2 | 425.1 | 8.3 | 127.9 | 19.0 |
| 1 8 4 | 1.6431 | 55.91 | 2 | 250.7 | 2.9 | 70.0 | 5.7 |
| 2 0 −6 | 1.6397 | 56.04 | 2 | 194.3 | 1.7 | 52.2 | 3.2 |
| 4 2 2 | 1.6386 | 56.08 | 2 | 162.8 | 1.2 | 48.8 | 2.8 |
| 2 4 8 | 1.6376 | 56.12 | 2 | 204.9 | 1.9 | 55.2 | 3.5 |
| 3 4 −2 | 1.6343 | 56.24 | 2 | 425.0 | 8.2 | 127.1 | 18.6 |
| 2 −6 1 | 1.6334 | 56.28 | 2 | 270.7 | 3.3 | 75.9 | 6.6 |
| 3 6 5 | 1.6325 | 56.31 | 2 | 425.8 | 8.2 | 127.4 | 18.7 |
| 3 0 −4 | 1.6318 | 56.34 | 2 | 178.2 | 1.4 | 59.3 | 4.0 |
| −3 4 2 | 1.6270 | 56.52 | 2 | 429.9 | 8.3 | 128.5 | 18.9 |
| 3 −2 5 | 1.6262 | 56.55 | 2 | 433.3 | 8.4 | 129.6 | 19.2 |
| −2 3 6 | 1.6239 | 56.63 | 2 | 354.3 | 5.6 | 107.5 | 13.2 |
| 2 1 8 | 1.6226 | 56.68 | 2 | 355.4 | 5.6 | 107.9 | 13.3 |
| 2 7 6 | 1.6205 | 56.77 | 2 | 145.3 | 0.9 | 54.0 | 3.3 |
| 4 0 2 | 1.6182 | 56.85 | 2 | 179.8 | 1.4 | 49.7 | 2.8 |
| 4 3 2 | 1.6082 | 57.24 | 2 | 367.9 | 5.9 | 110.8 | 13.8 |
| 3 4 7 | 1.6074 | 57.27 | 2 | 174.0 | 1.3 | 58.3 | 3.8 |
| 2 1 −6 | 1.5915 | 57.89 | 2 | 544.8 | 12.6 | 152.9 | 25.7 |
| 2 5 8 | 1.5895 | 57.98 | 2 | 542.6 | 12.5 | 152.4 | 25.5 |
| 4 1 4 | 1.5856 | 58.13 | 2 | 158.9 | 1.1 | 55.7 | 3.4 |
| 0 8 0 | 1.5732 | 58.63 | 2 | 647.0 | 17.3 | 185.4 | 37.1 |
| 4 −1 2 | 1.5703 | 58.75 | 2 | 577.8 | 13.7 | 164.7 | 29.2 |
| 3 −4 3 | 1.5642 | 59.00 | 2 | 134.9 | 0.7 | 52.0 | 2.9 |
| 4 −1 0 | 1.5575 | 59.28 | 2 | 149.3 | 0.9 | 53.3 | 3.0 |
| 1 3 9 | 1.5423 | 59.93 | 2 | 159.3 | 1.0 | 61.0 | 3.9 |
| −1 1 8 | 1.5304 | 60.44 | 2 | 173.7 | 1.2 | 65.2 | 4.4 |
| 2 8 1 | 1.5248 | 60.69 | 2 | 197.4 | 1.5 | 60.6 | 3.8 |
| 2 2 −6 | 1.5245 | 60.70 | 2 | 303.1 | 3.5 | 86.5 | 7.7 |
| 1 −6 4 | 1.5237 | 60.74 | 2 | 188.8 | 1.4 | 58.0 | 3.4 |
| −1 8 3 | 1.5233 | 60.75 | 2 | 189.0 | 1.4 | 58.0 | 3.4 |
| 2 6 8 | 1.5225 | 60.79 | 2 | 309.5 | 3.7 | 88.4 | 8.0 |
| 2 5 −4 | 1.5121 | 61.25 | 2 | 149.9 | 0.8 | 56.5 | 3.2 |
| 4 −2 2 | 1.5044 | 61.60 | 2 | 278.5 | 2.9 | 81.1 | 6.6 |
| 0 2 9 | 1.4961 | 61.98 | 2 | 162.9 | 1.0 | 53.5 | 2.8 |
| 1 5 9 | 1.4882 | 62.35 | 2 | 140.8 | 0.7 | 56.0 | 3.1 |
| 2 3 −6 | 1.4459 | 64.38 | 2 | 267.2 | 2.4 | 76.6 | 5.5 |
| 2 7 8 | 1.4440 | 64.48 | 2 | 263.0 | 2.3 | 75.5 | 5.4 |
| 4 −3 2 | 1.4274 | 65.32 | 2 | 285.4 | 2.7 | 84.0 | 6.5 |
| −2 6 6 | 1.4141 | 66.01 | 2 | 257.0 | 2.1 | 76.4 | 5.3 |
| 2 −2 8 | 1.4137 | 66.03 | 2 | 264.3 | 2.2 | 78.4 | 5.6 |
| 4 6 2 | 1.4072 | 66.38 | 2 | 234.5 | 1.7 | 70.8 | 4.5 |
| 4 3 7 | 1.4030 | 66.60 | 2 | 158.5 | 0.8 | 61.8 | 3.4 |
| −4 1 3 | 1.3971 | 66.92 | 2 | 139.0 | 0.6 | 55.6 | 2.7 |
| 4 1 −3 | 1.3953 | 67.02 | 2 | 139.9 | 0.6 | 55.8 | 2.8 |

### Limits

As a test, six supercells were drawn from the harmonic phonons' own distribution of displacements, with zero-point motion. This is the rms force that the harmonic constants miss in them, as a share of the whole, at the first of 100, 300 and 600 K where it passes 40%. A large share need not shift an element's mean frequency much.

| T (K) | All atoms of S27 | Li | Fe | Br | Sn |
| --- | --- | --- | --- | --- | --- |
| 300 | 36% | 53% | 32% | 34% | 25% |
| 600 | 48% | 66% | 46% | 46% | 30% |

Texture, absorption, anomalous scattering and diffuse scattering are left out. The neutron pattern is the nuclei's alone, with no magnetic lines. In S27 48% of the rms force at 600 K isn't harmonic, so its values at that temperature and above are rough. For Li in S27 53% of the rms force isn't harmonic at 300 K, so that element's motion is rough from there. No separate long-range electric term is added to the phonons, so the splitting of longitudinal from transverse optical modes is missing at Γ and rough near it. Fluorescence from Fe would raise the background at this wavelength (copper Kα₁).

## Local structure and the atoms' vibrations of polymorph S27

The phonons here are calculated in the learned interatomic potential that was used for the structure search.

Total scattering and X-ray absorption fine structure see distances between atoms, blurred by vibration. Neighbours tend to move together, so the blur is less than their separate motions would give. For two atoms joined by the unit vector d, the mean square relative displacement is σ² = d·U₁·d + d·U₂·d − 2⟨(d·u₁)(d·u₂)⟩, where U is an atom's own mean square displacement and the last term is summed over all the phonons with their phases.

### Polymorph S27

The phonons are the learned potential's, from a supercell of 294 atoms and a mesh of 12×6×6 wave vectors. Distances are those of its static structure, with no thermal expansion.

#### Near contacts

Each row is a set of contacts that symmetry makes equal, in the first shell of its two elements. Two elements are listed if their shortest distance is within 1.25 times the larger of their nearest-neighbour distances. A shell ends at the widest gap in their distances that begins within 1.35 times the shortest. σ² is in Å². The last column is the share of the two atoms' separate motion at 300 K that their moving together removes.

| Pair | Length (Å) | In the primitive cell | σ² at 20 K | σ² at 100 K | σ² at 200 K | σ² at 300 K | σ² at 450 K | σ² at 600 K | Correlation |
| --- | --- | --- | --- | --- | --- | --- | --- | --- | --- |
| Li–Br | 2.652 | 2 | 0.0107 | 0.0123 | 0.0174 | 0.0236 | 0.0337 | 0.0442 | 52% |
| Li–Br | 2.655 | 2 | 0.0107 | 0.0124 | 0.0175 | 0.0239 | 0.0342 | 0.0447 | 52% |
| Li–Br | 2.656 | 2 | 0.0111 | 0.0128 | 0.0181 | 0.0247 | 0.0353 | 0.0463 | 53% |
| Li–Br | 2.659 | 2 | 0.0119 | 0.0139 | 0.0201 | 0.0277 | 0.0398 | 0.0522 | 51% |
| Li–Br | 2.662 | 2 | 0.0119 | 0.0139 | 0.0202 | 0.0278 | 0.0400 | 0.0525 | 49% |
| Li–Br | 2.664 | 2 | 0.0111 | 0.0130 | 0.0185 | 0.0253 | 0.0362 | 0.0475 | 52% |
| Li–Br | 2.666 | 2 | 0.0120 | 0.0141 | 0.0204 | 0.0282 | 0.0406 | 0.0533 | 50% |
| Li–Br | 2.667 | 2 | 0.0121 | 0.0142 | 0.0207 | 0.0287 | 0.0413 | 0.0542 | 50% |
| Li–Br | 2.668 | 2 | 0.0111 | 0.0130 | 0.0186 | 0.0254 | 0.0365 | 0.0478 | 51% |
| Li–Br | 2.668 | 2 | 0.0114 | 0.0132 | 0.0189 | 0.0259 | 0.0372 | 0.0488 | 51% |
| Li–Br | 2.678 | 2 | 0.0118 | 0.0138 | 0.0200 | 0.0276 | 0.0397 | 0.0521 | 50% |
| Li–Br | 2.683 | 2 | 0.0119 | 0.0141 | 0.0204 | 0.0282 | 0.0406 | 0.0533 | 50% |
| Li–Br | 2.686 | 2 | 0.0113 | 0.0135 | 0.0196 | 0.0269 | 0.0387 | 0.0507 | 46% |
| Li–Br | 2.689 | 2 | 0.0127 | 0.0152 | 0.0227 | 0.0315 | 0.0456 | 0.0599 | 45% |
| Li–Br | 2.692 | 2 | 0.0128 | 0.0154 | 0.0229 | 0.0318 | 0.0461 | 0.0606 | 44% |
| Li–Br | 2.692 | 2 | 0.0116 | 0.0139 | 0.0202 | 0.0279 | 0.0401 | 0.0526 | 46% |
| Li–Br | 2.701 | 2 | 0.0133 | 0.0162 | 0.0244 | 0.0341 | 0.0494 | 0.0651 | 44% |
| Li–Br | 2.706 | 2 | 0.0121 | 0.0147 | 0.0217 | 0.0300 | 0.0433 | 0.0570 | 45% |
| Li–Br | 2.706 | 2 | 0.0133 | 0.0163 | 0.0247 | 0.0345 | 0.0501 | 0.0660 | 43% |
| Li–Br | 2.708 | 2 | 0.0121 | 0.0146 | 0.0216 | 0.0299 | 0.0431 | 0.0567 | 44% |
| Li–Br | 2.711 | 2 | 0.0123 | 0.0149 | 0.0220 | 0.0305 | 0.0441 | 0.0579 | 45% |
| Li–Br | 2.712 | 2 | 0.0123 | 0.0150 | 0.0222 | 0.0308 | 0.0445 | 0.0585 | 45% |
| Li–Br | 2.716 | 2 | 0.0124 | 0.0151 | 0.0225 | 0.0314 | 0.0453 | 0.0596 | 45% |
| Li–Br | 2.717 | 2 | 0.0125 | 0.0152 | 0.0227 | 0.0316 | 0.0457 | 0.0602 | 45% |
| Fe–Br | 2.443 | 2 | 0.0024 | 0.0027 | 0.0039 | 0.0054 | 0.0078 | 0.0102 | 84% |
| Fe–Br | 2.443 | 2 | 0.0024 | 0.0027 | 0.0039 | 0.0054 | 0.0078 | 0.0103 | 84% |
| Fe–Br | 2.444 | 2 | 0.0024 | 0.0027 | 0.0039 | 0.0054 | 0.0078 | 0.0102 | 84% |
| Fe–Br | 2.445 | 2 | 0.0024 | 0.0028 | 0.0040 | 0.0055 | 0.0079 | 0.0104 | 84% |
| Fe–Br | 2.557 | 2 | 0.0030 | 0.0039 | 0.0062 | 0.0088 | 0.0128 | 0.0169 | 73% |
| Fe–Br | 2.558 | 2 | 0.0030 | 0.0039 | 0.0062 | 0.0089 | 0.0129 | 0.0171 | 73% |
| Fe–Br | 2.558 | 2 | 0.0030 | 0.0039 | 0.0061 | 0.0087 | 0.0128 | 0.0169 | 73% |
| Fe–Br | 2.562 | 2 | 0.0030 | 0.0040 | 0.0063 | 0.0090 | 0.0131 | 0.0173 | 73% |
| Fe–Br | 2.645 | 2 | 0.0035 | 0.0051 | 0.0085 | 0.0123 | 0.0181 | 0.0239 | 63% |
| Fe–Br | 2.646 | 2 | 0.0035 | 0.0051 | 0.0086 | 0.0125 | 0.0184 | 0.0244 | 63% |
| Fe–Br | 2.654 | 2 | 0.0036 | 0.0053 | 0.0089 | 0.0129 | 0.0190 | 0.0252 | 61% |
| Fe–Br | 2.657 | 2 | 0.0036 | 0.0054 | 0.0092 | 0.0133 | 0.0196 | 0.0260 | 60% |
| Sn–Br | 2.580 | 2 | 0.0017 | 0.0020 | 0.0030 | 0.0041 | 0.0060 | 0.0079 | 85% |
| Sn–Br | 2.584 | 2 | 0.0018 | 0.0020 | 0.0030 | 0.0042 | 0.0061 | 0.0080 | 85% |
| Sn–Br | 2.596 | 2 | 0.0018 | 0.0021 | 0.0031 | 0.0044 | 0.0063 | 0.0083 | 85% |
| Sn–Br | 2.600 | 2 | 0.0018 | 0.0021 | 0.0032 | 0.0044 | 0.0064 | 0.0085 | 85% |
| Sn–Br | 2.605 | 2 | 0.0018 | 0.0022 | 0.0033 | 0.0046 | 0.0066 | 0.0087 | 84% |
| Sn–Br | 2.606 | 2 | 0.0019 | 0.0022 | 0.0033 | 0.0046 | 0.0067 | 0.0088 | 84% |

Where a shell is narrow, a measurement sees its thermal σ² and the static variance of its lengths added together. By kind, and split at any gap of over 0.2 Å, these are:

| Pair | Contacts in the primitive cell | Mean length (Å) | Static variance (Å²) | Thermal σ² at 20 K (Å²) | At 300 K | Range of lengths (Å) | Range of σ² at 300 K |
| --- | --- | --- | --- | --- | --- | --- | --- |
| Li–Br | 48 | 2.684 | 0.0005 | 0.0119 | 0.0287 | 2.652 to 2.717 | 0.0236 to 0.0345 |
| Fe–Br | 24 | 2.551 | 0.0072 | 0.0030 | 0.0090 | 2.443 to 2.657 | 0.0054 to 0.0133 |
| Sn–Br | 12 | 2.595 | 0.0001 | 0.0018 | 0.0044 | 2.580 to 2.606 | 0.0041 to 0.0046 |

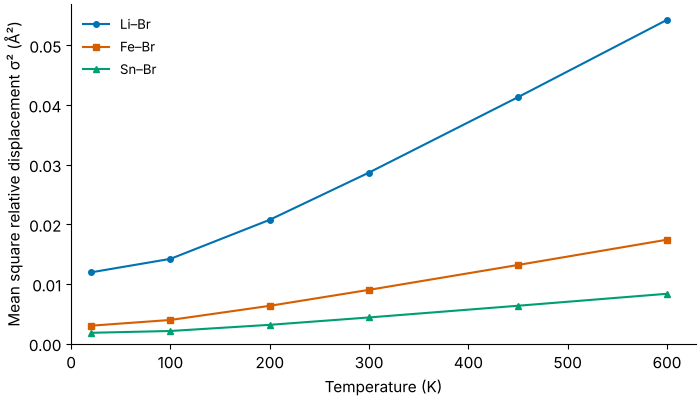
The mean σ² of each kind of near contact in S27. A stiff bond has a small value that rises slowly.

#### Pair distribution

Every pair within 13.5 Å adds a Gaussian of variance σ² at its distance. With ρᵢⱼ(r) the pairs of two elements per Å and per atom, each counted from both of its atoms, ρ the atoms per Å³ and w an element's weight, G(r) = Σ wᵢ·wⱼ·ρᵢⱼ(r)/(⟨w⟩²·r) − 4πr·ρ. Here ρ = 1/25.303. For X-rays w is taken as the atomic number, and for neutrons it is the natural element's scattering length in pymatgen's table. That length is negative for Li, whose pairs with the other elements give negative peaks. At 300 K, in 1/Å²:

| r (Å) | X-rays | neutrons |
| --- | --- | --- |
| 1.20 | −0.60 | −0.60 |
| 1.30 | −0.65 | −0.65 |
| 1.40 | −0.70 | −0.70 |
| 1.50 | −0.74 | −0.74 |
| 1.60 | −0.79 | −0.79 |
| 1.70 | −0.84 | −0.84 |
| 1.80 | −0.89 | −0.89 |
| 1.90 | −0.94 | −0.94 |
| 2.00 | −0.99 | −0.99 |
| 2.10 | −1.04 | −1.05 |
| 2.20 | −1.08 | −1.10 |
| 2.30 | −0.95 | −0.88 |
| 2.40 | −0.06 | 0.66 |
| 2.50 | 1.47 | 2.01 |
| 2.60 | 2.94 | 2.30 |
| 2.70 | 0.40 | −0.24 |
| 2.80 | −0.93 | −1.55 |
| 2.90 | −1.29 | −1.71 |
| 3.00 | −1.45 | −1.62 |
| 3.10 | −1.53 | −1.58 |
| 3.20 | −1.57 | −1.58 |
| 3.30 | −1.45 | −1.46 |
| 3.40 | −0.71 | −0.72 |
| 3.50 | 1.16 | 1.20 |
| 3.60 | 3.61 | 3.71 |
| 3.70 | 4.68 | 4.85 |
| 3.80 | 4.01 | 4.33 |
| 3.90 | 2.76 | 3.20 |
| 4.00 | 1.20 | 1.49 |
| 4.10 | −0.35 | −0.28 |
| 4.20 | −1.38 | −1.45 |
| 4.30 | −1.76 | −1.93 |
| 4.40 | −1.62 | −1.81 |
| 4.50 | −1.15 | −1.24 |
| 4.60 | −0.72 | −0.73 |
| 4.70 | −0.74 | −0.81 |
| 4.80 | −1.17 | −1.33 |
| 4.90 | −1.48 | −1.63 |
| 5.00 | −1.23 | −1.29 |
| 5.10 | −0.57 | −0.52 |
| 5.20 | −0.14 | −0.03 |
| 5.30 | −0.25 | −0.13 |
| 5.40 | −0.54 | −0.44 |
| 5.50 | −1.01 | −0.96 |
| 5.60 | −1.41 | −1.44 |
| 5.70 | −1.31 | −1.37 |
| 5.80 | −0.62 | −0.69 |
| 5.90 | 0.14 | −0.06 |
| 6.00 | 0.41 | 0.04 |
| 6.10 | 0.32 | −0.02 |
| 6.20 | 0.62 | 0.51 |
| 6.30 | 1.82 | 2.02 |
| 6.40 | 3.48 | 3.95 |
| 6.50 | 4.27 | 4.86 |
| 6.60 | 3.39 | 3.89 |
| 6.70 | 1.35 | 1.66 |
| 6.80 | −0.67 | −0.52 |
| 6.90 | −1.84 | −1.78 |
| 7.00 | −1.98 | −1.93 |
| 7.10 | −1.39 | −1.32 |
| 7.20 | −0.57 | −0.49 |
| 7.30 | 0.05 | 0.08 |
| 7.40 | 0.30 | 0.25 |
| 7.50 | 0.18 | 0.05 |
| 7.60 | −0.21 | −0.36 |
| 7.70 | −0.59 | −0.72 |
| 7.80 | −0.64 | −0.78 |
| 7.90 | −0.48 | −0.67 |
| 8.00 | −0.43 | −0.68 |

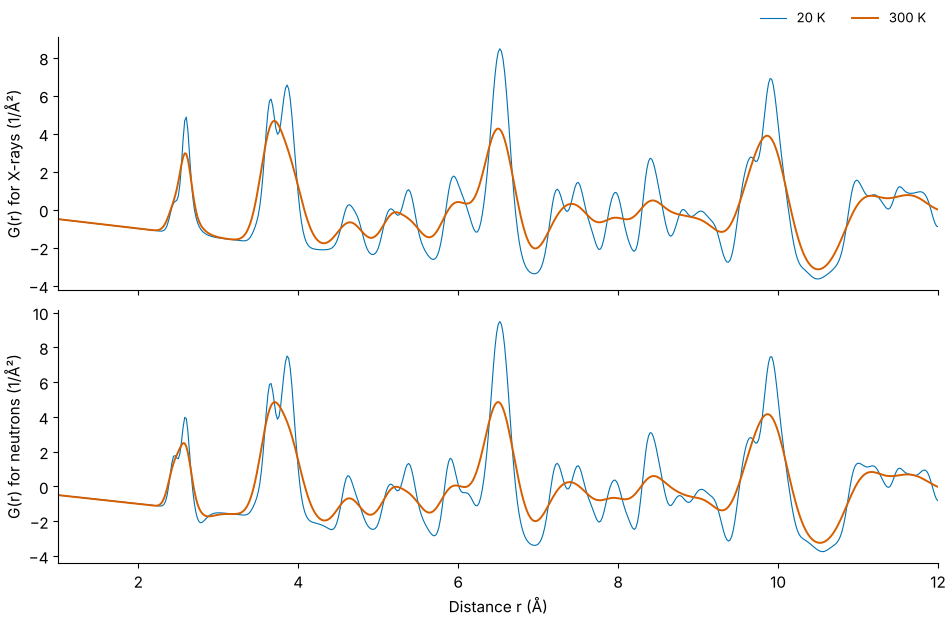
The reduced pair distribution function of S27 at 20 and 300 K, weighted for X-rays and for neutrons. The peaks' widths come from harmonic vibration alone, with no instrument's blur.

#### Kinetic energies and isotopes

An atom's kinetic energy K is half of its share of every mode's energy, and its mean force constant is its mass times its mean square angular frequency. K exceeds the classical 3kT/2 by an amount that, when hot, goes as the force constant over the mass, so among one element's sites the stiffest draws the heavy isotopes most. Modes too soft to count elsewhere are given their classical energy here. For a nominal isotope one unit heavier than the element's mean mass m, whether or not it has one, ln β = (K/kT − 3/2)/(m + 1), to first order in the mass. For the first site below at 300 K that is (43.289/25.852 − 1.5)/(6.94 + 1) = 21.98×10⁻³. Between two phases at equilibrium the difference of their 1000 ln β is the vibrational part of the fractionation, per thousand. In the heaviest elements the nucleus's size matters more.

| Element | Atoms | Nearest neighbour (Å) | K at 20 K (meV) | K at 300 K | K at 600 K | Force constant (N/m) | 1000 ln β at 300 K | At 600 K |
| --- | --- | --- | --- | --- | --- | --- | --- | --- |
| Li | 2 | 2.659 | 22.678 | 43.289 | 79.856 | 25 | 21.98 | 5.60 |
| Li | 2 | 2.652 | 22.989 | 43.412 | 79.920 | 26 | 22.57 | 5.76 |
| Li | 2 | 2.668 | 22.153 | 43.089 | 79.752 | 24 | 21.00 | 5.35 |
| Li | 2 | 2.656 | 22.029 | 43.057 | 79.736 | 24 | 20.84 | 5.31 |
| Fe | 2 | 2.443 | 15.862 | 41.325 | 78.849 | 115 | 1.73 | 0.44 |
| Fe | 2 | 2.443 | 15.922 | 41.344 | 78.859 | 116 | 1.75 | 0.44 |
| Br | 2 | 2.605 | 10.412 | 39.895 | 78.119 | 72 | 0.53 | 0.13 |
| Br | 2 | 2.445 | 9.953 | 39.834 | 78.089 | 68 | 0.51 | 0.13 |
| Br | 2 | 2.558 | 10.661 | 39.885 | 78.113 | 71 | 0.53 | 0.13 |
| Br | 2 | 2.580 | 10.618 | 39.951 | 78.148 | 75 | 0.56 | 0.14 |
| Br | 2 | 2.596 | 10.646 | 39.948 | 78.146 | 75 | 0.56 | 0.14 |
| Br | 2 | 2.444 | 10.045 | 39.853 | 78.099 | 69 | 0.51 | 0.13 |
| Br | 2 | 2.600 | 10.552 | 39.923 | 78.133 | 73 | 0.55 | 0.14 |
| Br | 2 | 2.606 | 10.476 | 39.902 | 78.123 | 72 | 0.54 | 0.14 |
| Br | 2 | 2.557 | 10.564 | 39.864 | 78.103 | 69 | 0.52 | 0.13 |
| Br | 2 | 2.558 | 10.546 | 39.862 | 78.102 | 69 | 0.52 | 0.13 |
| Br | 2 | 2.562 | 10.678 | 39.885 | 78.113 | 71 | 0.53 | 0.13 |
| Br | 2 | 2.443 | 10.042 | 39.851 | 78.098 | 69 | 0.51 | 0.13 |
| Br | 2 | 2.443 | 10.037 | 39.849 | 78.097 | 69 | 0.51 | 0.13 |
| Br | 2 | 2.584 | 10.519 | 39.930 | 78.137 | 74 | 0.55 | 0.14 |
| Sn | 2 | 2.580 | 14.183 | 40.966 | 78.667 | 210 | 0.71 | 0.18 |

### Limits

As a test, six supercells were drawn from the harmonic phonons' own distribution of displacements, with zero-point motion. This is the rms force that the harmonic constants miss in them, as a share of the whole, at the first of 100, 300 and 600 K where it passes 40%. A large share need not shift an element's mean frequency much.

| T (K) | All atoms of S27 | Li | Fe | Br | Sn |
| --- | --- | --- | --- | --- | --- |
| 300 | 36% | 53% | 32% | 34% | 25% |
| 600 | 48% | 66% | 46% | 46% | 30% |

The motion is harmonic, so the peaks are symmetric. These values have no error bar of their own. The potential has no spins, so magnetic order, its heat capacity and its coupling to the lattice are left out. In S27 48% of the rms force at 600 K isn't harmonic, so its values at that temperature and above are rough. For Li in S27 53% of the rms force isn't harmonic at 300 K, so that element's motion is rough from there. No separate long-range electric term is added to the phonons, so the splitting of longitudinal from transverse optical modes is missing at Γ and rough near it.

## Optical properties of Li4Fe2SnBr14 in polymorph S27

It is one ordered structure, in space group P-1.

#### Set-up

The cell has 42 atoms, and these vectors in Å, which fix the axes x, y and z and all fractional coordinates: a₁ = (6.5135, 0.0015, -0.0028); a₂ = (2.2299, 13.0219, -0.0108); a₃ = (3.2481, 3.9159, 12.7578). The ground state is that of r²SCAN+rVV10 in VASP, at 600 eV on a 4×2×2 mesh, with 312 valence electrons. A Hubbard U − J of 2.2 eV on the d shell of Fe is added, as calculated in VASP for this composition, chosen within the range tried to match HSE06's moment, and the structure is kept as it was relaxed, without a U and with the relaxation's own spins. The spins are in the lowest collinear order that was found for a cell of 42 atoms, with opposed sublattices.

```
       N       E                     dE             d eps       ncg     rms          rms(c)
DAV:   1     0.387064541466E+04    0.38706E+04   -0.14608E+05 18690   0.461E+03
DAV:   2     0.349268772391E+03   -0.35214E+04   -0.33537E+04 18360   0.141E+03
DAV:   3    -0.457519964962E+03   -0.80679E+03   -0.77170E+03 18720   0.449E+02
DAV:   4    -0.619572113631E+03   -0.16205E+03   -0.15859E+03 18720   0.229E+02
DAV:   5    -0.649500745207E+03   -0.29929E+02   -0.29578E+02 18720   0.111E+02
DAV:   6    -0.655279149863E+03   -0.57784E+01   -0.57156E+01 18720   0.503E+01    0.557E+01
DAV:   7    -0.550525631501E+03    0.10475E+03   -0.27183E+02 16800   0.184E+02    0.217E+01
DAV:   8    -0.551464826193E+03   -0.93919E+00   -0.28239E+01 18720   0.553E+01    0.188E+01
DAV:   9    -0.551085360403E+03    0.37947E+00   -0.50272E+00 18480   0.152E+01    0.162E+01
DAV:  10    -0.550684534660E+03    0.40083E+00   -0.97956E+00 16440   0.461E+01    0.483E+00
DAV:  11    -0.550736352011E+03   -0.51817E-01   -0.14593E+00 17850   0.196E+01    0.313E+00
DAV:  12    -0.550735369110E+03    0.98290E-03   -0.19851E-01 18525   0.430E+00    0.261E+00
DAV:  13    -0.550718347948E+03    0.17021E-01   -0.57593E-02 18645   0.327E+00    0.142E+00
DAV:  14    -0.550724203642E+03   -0.58557E-02   -0.33876E-02 18000   0.209E+00    0.604E-01
DAV:  15    -0.550724497752E+03   -0.29411E-03   -0.10357E-02 18000   0.175E+00    0.328E-01
DAV:  16    -0.550724624784E+03   -0.12703E-03   -0.28720E-03 18345   0.553E-01    0.125E-01
DAV:  17    -0.550724739957E+03   -0.11517E-03   -0.41491E-04 18210   0.193E-01    0.115E-01
DAV:  18    -0.550724803177E+03   -0.63220E-04   -0.17331E-04 15360   0.902E-02    0.322E-02
DAV:  19    -0.550724781039E+03    0.22138E-04   -0.11429E-05  7920   0.663E-02    0.206E-02
DAV:  20    -0.550724771346E+03    0.96926E-05   -0.17154E-05  7950   0.479E-02
   1 F= -.55072477E+03 E0= -.55072477E+03  d E =-.568844E-26  mag=    -0.0000
```

Its density was then held while many empty bands were found on other meshes. ε₂ is the sum of the squared dipoles of all the vertical transitions at each energy, broadened by Gaussians of 0.1 eV, since tetrahedra need too much memory in so large a cell. This treats electrons and holes as independent, so it has no excitons, no local fields and no transitions that need a phonon. These are the optical run's main settings.

```
ENCUT = 600
NBANDS = 457
ISMEAR = 0
SIGMA = 0.1
ISPIN = 2
LDAU = True
LDAUL = -1 2 -1 -1
LDAUU = 0.0 2.2 0.0 0.0
METAGGA = R2SCAN
LUSE_VDW = True
BPARAM = 11.95
CPARAM = 0.0093
ICHARG = 11
LOPTICS = True
OMEGAMAX = 120
NEDOS = 12001
CSHIFT = 1e-06
```

#### Convergence

On the 3×1×1 mesh VASP's real part begins with the static tensor:

```
  frequency dependent      REAL DIELECTRIC FUNCTION (independent particle, no local field effects) density-density
     E(ev)        X           Y           Z
    0.000000    4.801488    4.536932    4.692160
```

On the 4×2×2 mesh VASP's real part begins with the static tensor:

```
  frequency dependent      REAL DIELECTRIC FUNCTION (independent particle, no local field effects) density-density
     E(ev)        X           Y           Z
    0.000000    4.747238    4.484086    4.626728
```

| Mesh | Distinct points | Bands | Complete to (eV) | Least direct gap (eV) | ε₁(0) along x | Along y | Along z | Mean |
| --- | --- | --- | --- | --- | --- | --- | --- | --- |
| 3×1×1 | 2 | 480 | 25.42 | 1.907 | 4.801 | 4.536 | 4.691 | 4.676 |
| 4×2×2 | 12 | 480 | 25.08 | 1.907 | 4.746 | 4.483 | 4.626 | 4.618 |

A run is complete up to its top band's lowest level, measured from the valence top. VASP rounds the number of bands up to suit its processors, so two meshes can have unlike numbers. The finer mesh is the one used from here on. As a check, the static limit was also summed directly from the dipoles at the mesh's points, as ε = 1 + (8π e²/V) Σ w r²/ΔE, where r² is the squared dipole as a mean over x, y and z, with e² = 14.400 eV Å, V = 1082.42 Å³ and w each point's weight with its spins. That gives 4.618, against 4.619 from VASP. Up to 23 eV, where both runs are complete, this sum is 4.645 on the coarser mesh and 4.588 on the finer. The table shows how this sum and the oscillator strengths build up with the transitions' energy.

| Up to (eV) | ε₁(0) so far | Electrons' worth of strength |
| --- | --- | --- |
| 2 | 1.014 | 0.04 |
| 3 | 1.636 | 3.14 |
| 4 | 2.044 | 6.93 |
| 5 | 2.185 | 9.15 |
| 6 | 2.352 | 13.27 |
| 7 | 2.577 | 20.84 |
| 8 | 2.926 | 36.23 |
| 9 | 3.241 | 54.15 |
| 10 | 3.625 | 81.41 |
| 12 | 4.143 | 129.47 |
| 14 | 4.361 | 157.73 |
| 16 | 4.460 | 175.01 |
| 18 | 4.518 | 187.96 |
| 20 | 4.554 | 198.22 |
| 22 | 4.579 | 206.73 |
| 24 | 4.594 | 212.97 |
| 26 | 4.604 | 217.57 |
| 28 | 4.608 | 220.27 |
| 30 | 4.610 | 221.28 |
| all | 4.618 | 238.39 |

A complete set of bands would give about the cell's 312 electrons, so 74 are missing, all in transitions above 25.08 eV. One electron's strength at the energy ΔE adds (4π e² ħ²/mV)/ΔE² = 1.27 eV²/ΔE² to the static permittivity. So the permittivity here is too low, by at most 74 × 1.27/25.08² = 0.15, and by less as far as those transitions lie higher.

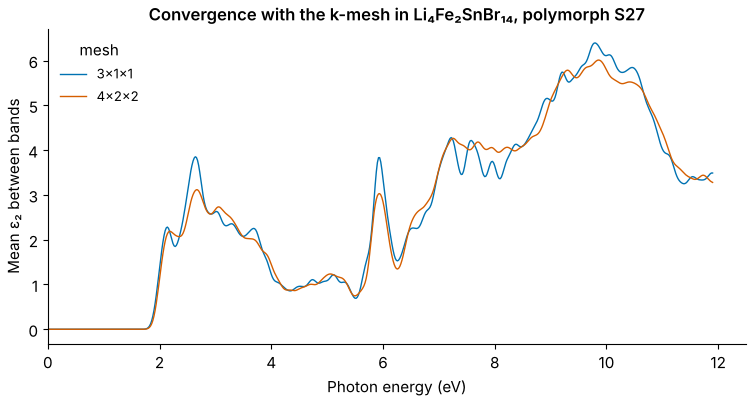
The mean ε₂ of transitions between bands on each k-mesh, as calculated, with no shift and no further smoothing.

#### The gap

The band edges were sought on the finer mesh and in a further run at the held density, at Γ and at the points where the band edges lay without a U. These are VASP's levels in eV round the gap, where the edges and the least direct gap lie. The two spins have the same levels, so either stands for both.

```
 spin component 1
 k-point     1 :       0.0000    0.0000    0.0000
  band No.  band energies     occupation
    155      -0.0099      1.00000
    156       0.0180      1.00000
    157       1.9247      0.00000
    158       1.9650      0.00000
 spin component 1
 k-point    12 :       0.5000    0.5000    0.5000
  band No.  band energies     occupation
    155      -0.1122      1.00000
    156      -0.0822      1.00000
    157       1.9204      0.00000
    158       1.9319      0.00000
```

So r²SCAN+rVV10+U has the valence top at Γ and the conduction bottom at (0.5, 0.5, 0.5), and its gap is 1.9204 − 0.0180 = 1.902 eV. The least direct gap is 1.907 eV, at Γ.

A semilocal functional tends to make gaps too narrow, so the levels were calculated again in the hybrid HSE06, with no U. A gap needs fewer k-points than a spectrum does. It was run at 500 eV on a 2×1×1 mesh, with the points where the band edges lay without a U added at no weight where the mesh lacks them. r²SCAN+U was run first with the same settings and no rVV10, to give the starting orbitals and a gap to compare with.

```
 spin component 1
 k-point     1 :       0.0000    0.0000    0.0000
  band No.  band energies     occupation
    155      -0.0057      1.00000
    156       0.0237      1.00000
    157       1.9470      0.00000
    158       1.9724      0.00000
 spin component 1
 k-point     2 :       0.5000    0.0000    0.0000
  band No.  band energies     occupation
    155      -0.0817      1.00000
    156      -0.0332      1.00000
    157       1.9362      0.00000
    158       1.9453      0.00000
```

Its gap is 1.9362 − 0.0237 = 1.912 eV, and its least direct gap among these few points 1.923 eV. The hybrid then took these settings and cycles.

```
ENCUT = 500
NBANDS = 180
ISPIN = 2
GGA = PE
LHFCALC = True
HFSCREEN = 0.20787
PRECFOCK = Fast
```

```
       N       E                     dE             d eps       ncg     rms          rms(c)
DAV:   1    -0.197013586488E+03   -0.19701E+03   -0.52421E+00  2160   0.183E+01    0.207E+00
DAV:   2    -0.197048356429E+03   -0.34770E-01   -0.36977E-01  2760   0.547E+00    0.153E+00
DAV:   3    -0.197043223272E+03    0.51332E-02   -0.20834E-02  2280   0.191E+00    0.108E+00
DAV:   4    -0.197038978575E+03    0.42447E-02   -0.80990E-03  2040   0.601E-01    0.762E-01
DAV:   5    -0.197037836930E+03    0.11416E-02   -0.53546E-03  1860   0.590E-01    0.544E-01
DAV:   6    -0.197038018892E+03   -0.18196E-03   -0.25454E-03  1320   0.279E-01    0.407E-01
DAV:   7    -0.197038104896E+03   -0.86004E-04   -0.59639E-04  1080   0.439E-01
   1 F= -.19703810E+03 E0= -.19703810E+03  d E =-.140031E-28  mag=    -0.0000
```

These are its levels at every point that was run, in spin 1.

```
 spin component 1
 k-point     1 :       0.0000    0.0000    0.0000
  band No.  band energies     occupation
    155      -0.4328      1.00000
    156      -0.4214      1.00000
    157       2.1801      0.00000
    158       2.2278      0.00000
 k-point     2 :       0.5000    0.0000    0.0000
  band No.  band energies     occupation
    155      -0.5324      1.00000
    156      -0.4724      1.00000
    157       2.1756      0.00000
    158       2.1841      0.00000
```

The valence top lies at Γ and the conduction bottom at (0.5, 0, 0), so the gap is 2.1756 − (-0.4214) = 2.597 eV. Among these points the least direct gap is 2.602 eV, at Γ. At the same settings the hybrid thus changes the gap by +0.684 eV. Those settings, with no rVV10, a lower cutoff and fewer points, take the gap from r²SCAN+rVV10+U's 1.902 to 1.913 eV, which no error bar here covers. Against the gap of the spectrum's own bands, HSE06's lies 2.5970 − 1.9024 = 0.6946 eV higher. Moving all their empty levels up by that puts their least direct gap at 1.907 + 0.695 = 2.60 eV.

For an error bar both were run again on a 1×1×1 mesh. First r²SCAN+U, then HSE06:

```
 spin component 1
 k-point     1 :       0.0000    0.0000    0.0000
  band No.  band energies     occupation
    155      -0.0101      1.00000
    156       0.0198      1.00000
    157       1.9610      0.00000
    158       1.9915      0.00000
```

```
 spin component 1
 k-point     1 :       0.0000    0.0000    0.0000
  band No.  band energies     occupation
    155      -0.4442      1.00000
    156      -0.4356      1.00000
    157       2.2377      0.00000
    158       2.2583      0.00000
```

Here the gaps are 1.9610 − 0.0198 = 1.941 eV and 2.2377 − (-0.4356) = 2.673 eV, so the hybrid's change is +0.732 eV. HSE06's gaps on the two meshes differ by |2.5970 − 2.6733| = 0.0763 eV.

Heavy atoms' orbitals make up part of the band edges, so r²SCAN+U was also run with spinors and spin–orbit coupling, self-consistently on a 2×1×1 mesh with the points where the band edges lay without a U added, and with the spins along z. Without the coupling it gave edges that are already printed above. These are the edges with it, where each level holds one electron.

```
 k-point     1 :       0.0000    0.0000    0.0000
  band No.  band energies     occupation
    309       0.0960      1.00000
    310       0.0963      1.00000
    311       0.1371      1.00000
    312       0.1374      1.00000
    313       1.9501      0.00000
    314       1.9506      0.00000
    315       1.9762      0.00000
    316       1.9764      0.00000
 k-point     2 :       0.5000    0.0000    0.0000
  band No.  band energies     occupation
    309       0.0005      1.00000
    310       0.0008      1.00000
    311       0.0446      1.00000
    312       0.0454      1.00000
    313       1.9403      0.00000
    314       1.9408      0.00000
    315       1.9517      0.00000
    316       1.9521      0.00000
```

The gap goes from 1.9362 − 0.0237 = 1.912 eV to 1.9403 − 0.1374 = 1.803 eV, a change of -0.110 eV. Added to HSE06's gap, that gives 2.49 eV. The spectrum below leaves the coupling out.

#### Which transitions are allowed

A transition's oscillator strength along an axis is f = ΔE |r|² / (ħ²/2m), with r the dipole between its two states, read from VASP's file WAVEDER. It is added up over degenerate levels, for one spin. ħ²/2m is 3.810 eV Å². Here and below, physical constants are CODATA's. V1 is the highest filled band and C1 the lowest empty one. Here a transition counts as allowed if f reaches 0.05 along some axis, as forbidden if it stays under 0.001, and as weak in between. These are the lowest at the points of the further run, among those from at most the 11 highest filled bands to at most the 7 lowest empty ones, with r²SCAN+rVV10+U's own energies.

At Γ:

| ΔE (eV) | From | To | r² along x, y, z (Å²) | f along x | f along y | f along z | Kind |
| --- | --- | --- | --- | --- | --- | --- | --- |
| 1.907 | V1 (Br p 91%) | C1 (Fe d 93%) | 0.0009, 0.0058, 0.0001 | 0.0004 | 0.0029 | 0.0001 | weak |
| 1.935 | V2 (Br p 97%) | C1 (Fe d 93%) | 0.0723, 0.0397, 0.0073 | 0.0367 | 0.0201 | 0.0037 | weak |
| 1.947 | V1 (Br p 91%) | C2 (Fe d 90%) | 0.0003, 0.0216, 0.0343 | 0.0002 | 0.0110 | 0.0175 | weak |
| 1.957 | V1 (Br p 91%) | C3 (Fe d 91%) | 0.0007, 0.0783, 0.0032 | 0.0003 | 0.0402 | 0.0016 | weak |
| 1.975 | V2 (Br p 97%) | C2 (Fe d 90%) | 0.0000, 0.0013, 0.0000 | 0.0000 | 0.0007 | 0.0000 | forbidden |
| 1.985 | V2 (Br p 97%) | C3 (Fe d 91%) | 0.0006, 0.0001, 0.0000 | 0.0003 | 0.0001 | 0.0000 | forbidden |
| 2.015 | V3 (Br p 96%) | C1 (Fe d 93%) | 0.1089, 0.0453, 0.0000 | 0.0576 | 0.0239 | 0.0000 | allowed |
| 2.024 | V4 (Br p 91%) | C1 (Fe d 93%) | 0.0116, 0.0076, 0.0019 | 0.0062 | 0.0041 | 0.0010 | weak |
| 2.040 | V1 (Br p 91%) | C4 (Fe d 86% and Br p 13%) | 0.0001, 0.0006, 0.0006 | 0.0000 | 0.0003 | 0.0003 | forbidden |
| 2.044 | V5 (Br p 96%) | C1 (Fe d 93%) | 0.0376, 0.0045, 0.1204 | 0.0202 | 0.0024 | 0.0646 | allowed |

The lowest transition, at Γ, goes from Br p 91% to Fe d 93%. It is weak, with f = 0.003 along y. The lowest allowed one at the points listed lies 0.108 eV higher, at Γ.

#### The spectrum

These are rows of VASP's imaginary part, every 0.1 eV and then every 0.5, on the 4×2×2 mesh, from just under the gap, before any shift.

```
  frequency dependent IMAGINARY DIELECTRIC FUNCTION (independent particle, no local field effects) density-density
     E(ev)      X         Y         Z
    1.700000    0.000724    0.000323    0.000181
    1.800000    0.039433    0.016999    0.012898
    1.900000    0.501842    0.189604    0.190591
    2.000000    1.745014    0.736058    0.872344
    2.100000    2.441071    1.602123    1.801994
    2.200000    2.167803    2.184827    2.247895
    2.300000    2.019056    2.042531    2.235706
    2.400000    2.192393    1.873892    2.201324
    2.500000    2.675273    2.284598    2.536094
    2.600000    3.125752    3.019334    2.912461
    2.700000    3.354508    2.830465    3.087364
    2.800000    3.160918    2.247974    2.884534
    2.900000    2.987069    2.048130    2.664889
    3.000000    3.389203    2.089902    2.570854
    3.100000    3.546810    2.201886    2.382025
    3.200000    3.168756    2.180219    2.347510
    3.300000    2.644385    2.169672    2.544242
    3.400000    2.177934    1.996735    2.578450
    3.500000    2.029069    1.817067    2.342519
    3.600000    2.154056    1.814140    2.100219
    3.700000    2.202900    1.765895    2.012766
    3.800000    2.024133    1.643871    1.845093
    3.900000    1.940028    1.539888    1.603796
    4.000000    1.644483    1.319337    1.389858
    4.100000    1.212859    1.124813    1.157088
    4.200000    0.931852    0.988947    0.910884
    4.300000    0.743036    1.000654    0.876796
    4.400000    0.639534    1.076810    0.891251
    4.500000    0.640956    1.157060    0.926880
    4.600000    0.702232    1.153597    1.005230
    4.700000    0.826386    1.123570    1.041401
    4.800000    0.941286    1.010214    1.027735
    4.900000    1.029657    1.137323    1.136405
    5.000000    1.111804    1.292455    1.256080
    5.100000    1.141604    1.275505    1.237382
    5.200000    1.174613    1.291796    1.035569
    5.300000    1.237955    1.220892    0.879720
    5.400000    1.033383    0.927059    0.730741
    5.500000    0.975578    0.729492    0.512640
    5.600000    1.231897    0.809856    0.488151
    5.700000    1.332998    1.186587    0.920597
    5.800000    1.846879    2.259261    2.367151
    5.900000    2.355879    2.916474    3.674860
    6.000000    2.617692    2.895712    3.059964
    6.100000    2.245034    2.065937    1.861777
    6.200000    1.771666    1.142361    1.445200
    6.300000    1.476967    1.061012    1.681985
    6.400000    2.107980    1.430949    2.027688
    6.500000    2.776292    1.898866    2.398323
    6.600000    2.931871    2.352430    2.527093
    6.700000    2.672942    2.636377    2.806954
    6.800000    2.656917    2.876013    3.018641
    6.900000    2.820428    3.107542    3.327869
    7.000000    3.290062    3.299987    4.072279
    7.100000    3.771778    3.523472    4.683781
    7.200000    4.284005    3.834165    4.527712
    7.300000    4.672759    3.961284    4.010484
    7.400000    4.532444    3.958935    3.892431
    7.500000    4.359448    3.704502    4.046066
    7.600000    4.525537    3.492590    4.146789
    7.700000    4.612096    3.469173    4.443840
    7.800000    4.548076    3.293161    4.294574
    7.900000    4.213678    3.617053    4.267034
    8.000000    3.835662    4.009509    4.191341
    8.100000    3.902250    4.096969    3.909538
    8.200000    4.108709    4.128548    3.930023
    8.300000    3.935814    4.187957    3.941221
    8.400000    3.709478    4.303232    4.050204
    8.500000    3.792579    4.335596    4.137194
    8.600000    3.987318    4.397308    4.206266
    8.700000    4.103684    4.717307    4.104569
    8.800000    4.208975    4.680705    4.316730
    8.900000    4.470610    5.005315    4.699498
    9.000000    4.966534    5.500202    4.880623
    9.100000    5.443014    5.513442    5.188290
    9.200000    5.716037    5.309974    5.837445
    9.300000    5.617900    5.317772    6.445506
    9.400000    5.493819    5.352991    6.168377
    9.500000    5.570009    5.483103    5.835912
    9.600000    5.844800    5.762243    5.818928
    9.700000    6.001762    5.898896    5.706547
    9.800000    6.106445    5.852924    5.948915
    9.900000    5.925682    5.944605    6.100264
   10.000000    5.739402    5.956866    5.691353
   10.100000    5.672341    5.941861    5.218793
   10.200000    5.438646    6.015614    5.108410
   10.300000    5.413167    5.960171    5.123291
   10.400000    5.492674    5.850360    5.258593
   10.500000    5.409390    5.760408    5.283498
   10.600000    5.349587    5.573496    5.284829
   10.700000    5.202513    5.329485    5.008457
   10.800000    4.937576    5.084139    4.751526
   10.900000    4.680839    4.833180    4.524385
   11.000000    4.464979    4.498410    4.229734
   11.100000    4.122675    4.186098    3.834410
   11.200000    3.664996    3.818971    3.684118
   11.300000    3.432775    3.719094    3.641085
   11.400000    3.347495    3.587176    3.480244
   11.500000    3.302119    3.469169    3.375974
   11.600000    3.254716    3.387144    3.385185
   11.700000    3.385785    3.396908    3.499133
   11.800000    3.427633    3.324293    3.390793
   11.900000    3.340894    3.232467    3.282433
   12.000000    3.194350    3.205674    3.172692
   12.500000    2.586787    2.540718    2.697403
   13.000000    2.095501    2.109922    2.239421
   13.500000    1.741478    1.788357    1.810971
   14.000000    1.443783    1.662420    1.468736
   14.500000    1.375585    1.239262    1.311387
   15.000000    1.041076    1.155470    1.126671
   15.500000    1.065588    1.125849    1.019160
   16.000000    0.902873    0.966238    0.968481
   16.500000    0.892799    0.893998    0.892408
   17.000000    0.723095    0.700169    0.704841
   17.500000    0.671750    0.678422    0.640154
   18.000000    0.613168    0.620209    0.621651
   18.500000    0.553679    0.578228    0.530884
   19.000000    0.534783    0.533997    0.556859
   19.500000    0.499444    0.505278    0.565287
   20.000000    0.472158    0.476983    0.479659
   20.500000    0.416850    0.445089    0.442466
   21.000000    0.413684    0.419294    0.408291
   21.500000    0.392307    0.367138    0.365085
   22.000000    0.324671    0.353046    0.339757
   22.500000    0.297242    0.319932    0.293248
   23.000000    0.272215    0.276804    0.265045
   23.500000    0.241416    0.245300    0.242240
   24.000000    0.218149    0.220327    0.208600
```

Every transition under 30 eV was moved up by the 0.695 eV that brings the gap to HSE06's, with its dipole kept, and ε₁ was found again. That takes the mean static permittivity from 4.62 to 4.22, with principal values from 4.08 to 4.34.

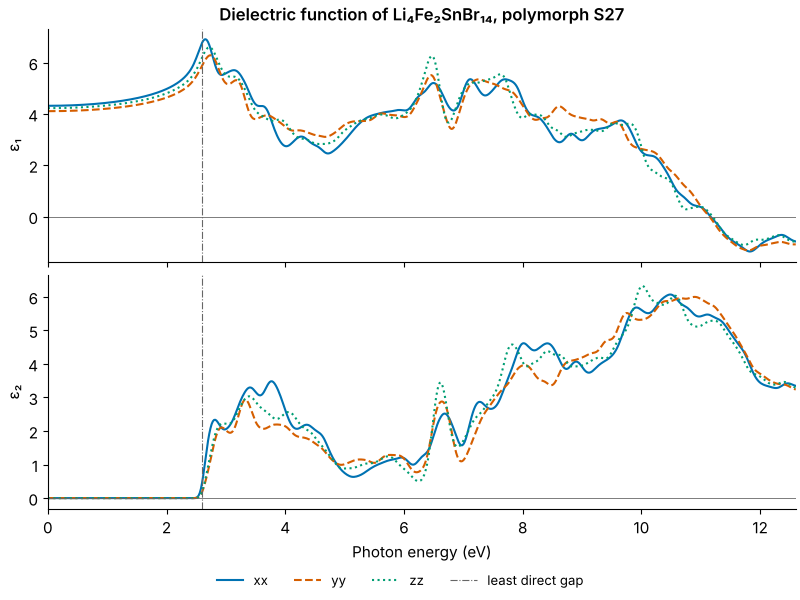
The real (top) and imaginary (bottom) diagonal parts of the dielectric tensor from independent transitions in r²SCAN+rVV10+U, moved up by 0.69 eV to HSE06's gap, smoothed by 0.05 eV.

The table gives the tensor that results, in the axes above, each value as a mean over 0.02 eV. The complex index is n + ik = √ε, the absorption coefficient is α = 4πk/λ, and the reflectance face on is |(√ε − 1)/(√ε + 1)|². In the table n, k and α are those of the mean of the tensor's diagonal, and R is the mean over its three principal polarisations.

| Energy (eV) | ε₁ xx | ε₁ yy | ε₁ zz | ε₁ xy | ε₁ xz | ε₁ yz | ε₂ xx | ε₂ yy | ε₂ zz | ε₂ xy | ε₂ xz | ε₂ yz | n | k | α (1/µm) | R (%) |
| --- | --- | --- | --- | --- | --- | --- | --- | --- | --- | --- | --- | --- | --- | --- | --- | --- |
| 0.0 | 4.32 | 4.11 | 4.23 | -0.06 | 0.02 | 0.05 | 0.00 | 0.00 | 0.00 | 0.00 | 0.00 | 0.00 | 2.054 | 0.000 | 0.00 | 11.9 |
| 0.5 | 4.35 | 4.13 | 4.25 | -0.06 | 0.02 | 0.05 | 0.00 | 0.00 | 0.00 | 0.00 | 0.00 | 0.00 | 2.060 | 0.000 | 0.00 | 12.0 |
| 1.0 | 4.44 | 4.21 | 4.33 | -0.07 | 0.02 | 0.05 | 0.00 | 0.00 | 0.00 | 0.00 | 0.00 | 0.00 | 2.080 | 0.000 | 0.00 | 12.3 |
| 1.5 | 4.62 | 4.36 | 4.49 | -0.08 | 0.02 | 0.06 | 0.00 | 0.00 | 0.00 | 0.00 | 0.00 | 0.00 | 2.119 | 0.000 | 0.00 | 12.9 |
| 1.7 | 4.73 | 4.45 | 4.59 | -0.09 | 0.03 | 0.06 | 0.00 | 0.00 | 0.00 | 0.00 | 0.00 | 0.00 | 2.142 | 0.000 | 0.00 | 13.2 |
| 1.8 | 4.80 | 4.50 | 4.65 | -0.10 | 0.03 | 0.07 | 0.00 | 0.00 | 0.00 | 0.00 | 0.00 | 0.00 | 2.157 | 0.000 | 0.00 | 13.4 |
| 1.9 | 4.88 | 4.56 | 4.72 | -0.10 | 0.03 | 0.07 | 0.00 | 0.00 | 0.00 | 0.00 | 0.00 | 0.00 | 2.173 | 0.000 | 0.00 | 13.7 |
| 2.0 | 4.97 | 4.64 | 4.81 | -0.11 | 0.03 | 0.07 | 0.00 | 0.00 | 0.00 | 0.00 | 0.00 | 0.00 | 2.192 | 0.000 | 0.00 | 13.9 |
| 2.1 | 5.09 | 4.73 | 4.90 | -0.12 | 0.03 | 0.08 | 0.00 | 0.00 | 0.00 | 0.00 | 0.00 | 0.00 | 2.215 | 0.000 | 0.00 | 14.3 |
| 2.2 | 5.23 | 4.83 | 5.02 | -0.14 | 0.04 | 0.08 | 0.00 | 0.00 | 0.00 | 0.00 | 0.00 | 0.00 | 2.243 | 0.000 | 0.00 | 14.7 |
| 2.3 | 5.42 | 4.97 | 5.17 | -0.15 | 0.04 | 0.09 | 0.00 | 0.00 | 0.00 | 0.00 | 0.00 | 0.00 | 2.277 | 0.000 | 0.00 | 15.2 |
| 2.4 | 5.68 | 5.16 | 5.37 | -0.18 | 0.05 | 0.10 | 0.00 | 0.00 | 0.00 | 0.00 | 0.00 | 0.00 | 2.325 | 0.000 | 0.00 | 15.9 |
| 2.5 | 6.14 | 5.45 | 5.69 | -0.21 | 0.07 | 0.12 | 0.00 | 0.00 | 0.00 | 0.00 | 0.00 | 0.00 | 2.400 | 0.000 | 0.00 | 16.9 |
| 2.6 | 6.86 | 5.90 | 6.22 | -0.30 | 0.09 | 0.14 | 0.00 | 0.00 | 0.00 | 0.00 | 0.00 | 0.00 | 2.515 | 0.000 | 0.00 | 18.5 |
| 2.7 | 6.94 | 6.31 | 6.68 | -0.43 | 0.09 | 0.11 | 1.82 | 0.78 | 0.93 | -0.11 | 0.05 | 0.07 | 2.587 | 0.227 | 6.23 | 19.9 |
| 2.8 | 6.00 | 6.26 | 6.46 | -0.44 | 0.10 | 0.08 | 2.46 | 1.66 | 1.86 | -0.37 | 0.05 | 0.04 | 2.529 | 0.393 | 11.16 | 19.8 |
| 2.9 | 5.45 | 5.60 | 5.86 | -0.19 | 0.13 | 0.13 | 2.12 | 2.17 | 2.24 | -0.54 | 0.12 | 0.04 | 2.416 | 0.451 | 13.25 | 18.6 |
| 3.0 | 5.60 | 5.13 | 5.48 | 0.03 | 0.06 | 0.11 | 2.02 | 2.02 | 2.22 | -0.45 | 0.20 | 0.08 | 2.366 | 0.441 | 13.40 | 17.9 |
| 3.1 | 5.71 | 5.20 | 5.45 | 0.04 | -0.05 | 0.03 | 2.23 | 1.89 | 2.21 | -0.33 | 0.21 | 0.04 | 2.377 | 0.444 | 13.95 | 18.1 |
| 3.2 | 5.69 | 5.41 | 5.44 | 0.04 | -0.13 | 0.18 | 2.71 | 2.34 | 2.57 | -0.29 | 0.11 | -0.14 | 2.407 | 0.528 | 17.12 | 19.0 |
| 3.3 | 5.33 | 4.81 | 5.08 | -0.02 | -0.08 | 0.46 | 3.11 | 3.02 | 2.93 | -0.32 | 0.01 | 0.11 | 2.343 | 0.645 | 21.57 | 19.1 |
| 3.4 | 4.80 | 3.93 | 4.55 | 0.08 | 0.01 | 0.25 | 3.36 | 2.79 | 3.08 | -0.43 | 0.00 | 0.43 | 2.216 | 0.695 | 23.95 | 18.1 |
| 3.5 | 4.32 | 3.77 | 4.09 | 0.22 | 0.03 | 0.03 | 3.16 | 2.23 | 2.87 | -0.37 | 0.13 | 0.36 | 2.117 | 0.650 | 23.07 | 16.5 |
| 3.6 | 4.33 | 3.90 | 3.94 | 0.31 | -0.11 | -0.03 | 3.00 | 2.05 | 2.67 | -0.31 | 0.11 | 0.33 | 2.104 | 0.612 | 22.31 | 16.0 |
| 3.7 | 4.21 | 3.97 | 3.79 | 0.34 | -0.08 | -0.13 | 3.41 | 2.09 | 2.56 | -0.15 | 0.04 | 0.27 | 2.098 | 0.640 | 23.99 | 16.2 |
| 3.8 | 3.48 | 3.85 | 3.71 | 0.25 | -0.09 | -0.19 | 3.51 | 2.20 | 2.37 | -0.11 | 0.05 | 0.19 | 2.031 | 0.664 | 25.56 | 15.8 |
| 3.9 | 2.96 | 3.69 | 3.81 | 0.33 | -0.12 | -0.18 | 3.15 | 2.19 | 2.36 | -0.12 | 0.00 | 0.05 | 1.977 | 0.649 | 25.66 | 15.1 |
| 4.0 | 2.70 | 3.51 | 3.69 | 0.36 | -0.06 | -0.09 | 2.62 | 2.16 | 2.55 | 0.02 | -0.05 | 0.02 | 1.924 | 0.635 | 25.76 | 14.2 |
| 4.1 | 2.83 | 3.34 | 3.33 | 0.28 | -0.02 | 0.00 | 2.16 | 1.98 | 2.58 | 0.14 | 0.00 | 0.01 | 1.876 | 0.596 | 24.78 | 13.0 |
| 4.2 | 3.08 | 3.37 | 3.07 | 0.14 | -0.06 | 0.03 | 2.03 | 1.82 | 2.31 | 0.19 | 0.00 | 0.13 | 1.865 | 0.551 | 23.48 | 12.4 |
| 4.3 | 3.15 | 3.35 | 3.03 | 0.03 | -0.04 | -0.08 | 2.16 | 1.81 | 2.10 | 0.13 | -0.02 | 0.18 | 1.863 | 0.543 | 23.68 | 12.3 |
| 4.4 | 2.93 | 3.26 | 2.98 | -0.03 | -0.03 | -0.16 | 2.20 | 1.77 | 2.02 | 0.07 | 0.01 | 0.10 | 1.831 | 0.544 | 24.28 | 12.0 |
| 4.5 | 2.78 | 3.17 | 2.82 | -0.04 | -0.08 | -0.14 | 2.02 | 1.62 | 1.82 | -0.04 | 0.00 | 0.01 | 1.785 | 0.510 | 23.25 | 11.0 |
| 4.6 | 2.66 | 3.14 | 2.84 | 0.05 | -0.03 | -0.06 | 1.94 | 1.53 | 1.59 | -0.11 | -0.09 | 0.00 | 1.763 | 0.478 | 22.31 | 10.4 |
| 4.7 | 2.42 | 3.09 | 2.83 | 0.14 | 0.04 | -0.07 | 1.60 | 1.31 | 1.38 | -0.09 | 0.01 | 0.07 | 1.718 | 0.416 | 19.83 | 9.2 |
| 4.8 | 2.53 | 3.21 | 2.91 | 0.20 | -0.05 | -0.13 | 1.19 | 1.11 | 1.15 | 0.01 | 0.03 | 0.03 | 1.730 | 0.332 | 16.16 | 8.5 |
| 4.9 | 2.72 | 3.39 | 3.10 | 0.15 | -0.06 | -0.11 | 0.92 | 0.99 | 0.90 | 0.08 | -0.01 | -0.03 | 1.772 | 0.265 | 13.14 | 8.6 |
| 5.0 | 2.97 | 3.59 | 3.38 | 0.11 | -0.06 | -0.09 | 0.74 | 1.00 | 0.88 | 0.12 | -0.04 | -0.03 | 1.836 | 0.239 | 12.09 | 9.3 |
| 5.1 | 3.24 | 3.69 | 3.51 | 0.04 | -0.02 | -0.08 | 0.63 | 1.08 | 0.88 | 0.15 | -0.07 | -0.07 | 1.880 | 0.230 | 11.87 | 9.9 |
| 5.2 | 3.52 | 3.72 | 3.69 | -0.05 | 0.02 | -0.01 | 0.64 | 1.16 | 0.92 | 0.15 | -0.08 | -0.09 | 1.923 | 0.236 | 12.42 | 10.6 |
| 5.3 | 3.74 | 3.72 | 3.77 | -0.15 | 0.09 | 0.02 | 0.71 | 1.15 | 1.00 | 0.03 | -0.02 | -0.04 | 1.951 | 0.245 | 13.14 | 11.0 |
| 5.4 | 3.90 | 3.73 | 3.81 | -0.08 | 0.04 | 0.01 | 0.84 | 1.12 | 1.04 | -0.11 | 0.08 | -0.04 | 1.969 | 0.255 | 13.95 | 11.3 |
| 5.5 | 3.98 | 3.85 | 3.91 | 0.03 | -0.05 | 0.05 | 0.95 | 1.02 | 1.04 | -0.10 | 0.03 | -0.01 | 1.994 | 0.251 | 14.01 | 11.7 |
| 5.6 | 4.03 | 4.04 | 3.99 | 0.05 | 0.00 | -0.01 | 1.03 | 1.15 | 1.15 | -0.06 | -0.03 | 0.05 | 2.024 | 0.274 | 15.55 | 12.2 |
| 5.7 | 4.08 | 4.00 | 3.97 | 0.02 | 0.06 | -0.07 | 1.10 | 1.29 | 1.25 | -0.06 | 0.00 | -0.01 | 2.026 | 0.300 | 17.32 | 12.4 |
| 5.8 | 4.10 | 3.95 | 3.83 | 0.08 | 0.06 | -0.06 | 1.15 | 1.28 | 1.23 | -0.15 | 0.12 | -0.07 | 2.014 | 0.303 | 17.80 | 12.2 |
| 5.9 | 4.17 | 3.95 | 3.83 | 0.22 | -0.10 | -0.01 | 1.19 | 1.29 | 1.03 | -0.07 | 0.14 | -0.13 | 2.017 | 0.290 | 17.31 | 12.2 |
| 6.0 | 4.13 | 3.86 | 3.98 | 0.17 | -0.14 | 0.08 | 1.23 | 1.20 | 0.88 | 0.05 | 0.02 | -0.11 | 2.016 | 0.274 | 16.64 | 12.1 |
| 6.1 | 4.19 | 3.94 | 4.15 | 0.19 | -0.12 | 0.10 | 1.01 | 0.91 | 0.71 | 0.03 | -0.01 | -0.06 | 2.034 | 0.216 | 13.33 | 12.1 |
| 6.2 | 4.59 | 4.37 | 4.52 | 0.23 | -0.14 | 0.09 | 1.00 | 0.74 | 0.51 | 0.19 | -0.09 | -0.06 | 2.127 | 0.176 | 11.05 | 13.3 |
| 6.3 | 4.79 | 4.83 | 5.17 | 0.02 | -0.06 | 0.18 | 1.26 | 0.82 | 0.50 | 0.34 | -0.16 | -0.09 | 2.229 | 0.193 | 12.33 | 14.9 |
| 6.4 | 5.00 | 5.46 | 6.03 | -0.17 | 0.00 | 0.26 | 1.33 | 1.23 | 0.97 | 0.20 | -0.21 | 0.10 | 2.358 | 0.250 | 16.19 | 16.8 |
| 6.5 | 5.29 | 5.55 | 6.43 | -0.23 | 0.34 | 0.00 | 1.88 | 2.31 | 2.47 | 0.06 | -0.21 | 0.20 | 2.442 | 0.455 | 29.98 | 18.9 |
| 6.6 | 5.02 | 4.72 | 5.07 | -0.08 | 0.23 | 0.00 | 2.38 | 2.92 | 3.68 | -0.19 | 0.41 | -0.10 | 2.314 | 0.647 | 43.27 | 18.8 |
| 6.7 | 4.49 | 3.88 | 3.64 | 0.14 | -0.31 | 0.27 | 2.59 | 2.86 | 2.99 | 0.03 | 0.11 | -0.01 | 2.109 | 0.667 | 45.30 | 16.7 |
| 6.8 | 4.12 | 3.26 | 3.70 | -0.03 | -0.07 | 0.19 | 2.26 | 2.02 | 1.81 | 0.13 | -0.14 | 0.22 | 1.989 | 0.510 | 35.15 | 13.4 |
| 6.9 | 4.16 | 3.79 | 4.44 | -0.14 | 0.02 | 0.04 | 1.72 | 1.13 | 1.45 | 0.05 | -0.09 | 0.19 | 2.062 | 0.348 | 24.33 | 13.1 |
| 7.0 | 4.91 | 4.61 | 4.98 | -0.10 | 0.11 | 0.06 | 1.48 | 1.07 | 1.70 | -0.04 | -0.05 | 0.15 | 2.221 | 0.319 | 22.64 | 15.2 |
| 7.1 | 5.46 | 5.13 | 5.22 | -0.06 | 0.09 | 0.00 | 2.17 | 1.46 | 2.06 | 0.00 | 0.07 | 0.17 | 2.331 | 0.407 | 29.28 | 17.2 |
| 7.2 | 5.20 | 5.34 | 5.21 | -0.18 | 0.00 | 0.00 | 2.80 | 1.92 | 2.41 | 0.00 | 0.03 | 0.11 | 2.347 | 0.506 | 36.94 | 18.1 |
| 7.3 | 4.77 | 5.35 | 5.25 | -0.20 | 0.09 | 0.03 | 2.91 | 2.37 | 2.53 | -0.20 | 0.02 | 0.15 | 2.332 | 0.558 | 41.30 | 18.3 |
| 7.4 | 4.70 | 5.24 | 5.34 | -0.09 | 0.04 | -0.01 | 2.67 | 2.64 | 2.80 | -0.32 | 0.15 | 0.16 | 2.330 | 0.580 | 43.51 | 18.4 |
| 7.5 | 4.93 | 5.19 | 5.38 | 0.13 | -0.07 | -0.08 | 2.65 | 2.90 | 3.02 | -0.39 | 0.07 | 0.17 | 2.354 | 0.607 | 46.13 | 19.0 |
| 7.6 | 5.25 | 5.09 | 5.57 | 0.32 | 0.04 | -0.09 | 2.84 | 3.13 | 3.38 | -0.24 | 0.07 | 0.08 | 2.393 | 0.651 | 50.18 | 19.8 |
| 7.7 | 5.38 | 4.95 | 5.49 | 0.36 | -0.06 | -0.07 | 3.34 | 3.31 | 4.15 | -0.08 | 0.23 | 0.04 | 2.415 | 0.745 | 58.17 | 21.0 |
| 7.8 | 5.30 | 4.93 | 4.71 | 0.33 | -0.31 | 0.01 | 3.77 | 3.52 | 4.65 | 0.11 | 0.13 | -0.02 | 2.382 | 0.836 | 66.06 | 21.6 |
| 7.9 | 5.15 | 4.68 | 4.04 | 0.20 | -0.31 | 0.12 | 4.30 | 3.85 | 4.48 | 0.15 | -0.18 | 0.07 | 2.332 | 0.903 | 72.33 | 21.8 |
| 8.0 | 4.49 | 4.34 | 3.77 | 0.21 | -0.01 | 0.10 | 4.69 | 3.98 | 4.00 | 0.17 | -0.30 | 0.17 | 2.253 | 0.937 | 75.95 | 21.3 |
| 8.1 | 4.01 | 3.96 | 4.04 | 0.10 | 0.19 | 0.02 | 4.51 | 3.95 | 3.91 | 0.34 | -0.08 | 0.24 | 2.208 | 0.934 | 76.65 | 20.9 |
| 8.2 | 3.93 | 3.73 | 3.96 | -0.23 | 0.04 | -0.05 | 4.36 | 3.69 | 4.05 | 0.29 | 0.13 | 0.20 | 2.176 | 0.927 | 77.05 | 20.5 |
| 8.3 | 3.83 | 3.84 | 3.99 | -0.30 | -0.06 | -0.04 | 4.51 | 3.50 | 4.16 | -0.09 | 0.05 | 0.20 | 2.180 | 0.930 | 78.27 | 20.6 |
| 8.4 | 3.53 | 3.82 | 3.71 | 0.00 | -0.17 | -0.08 | 4.64 | 3.46 | 4.44 | -0.22 | 0.06 | 0.26 | 2.152 | 0.971 | 82.69 | 20.9 |
| 8.5 | 3.10 | 4.06 | 3.42 | 0.06 | -0.16 | -0.18 | 4.55 | 3.31 | 4.28 | -0.06 | -0.21 | 0.27 | 2.109 | 0.959 | 82.63 | 20.5 |
| 8.6 | 2.86 | 4.36 | 3.37 | 0.07 | 0.11 | -0.24 | 4.20 | 3.64 | 4.29 | -0.17 | -0.16 | 0.19 | 2.109 | 0.959 | 83.56 | 20.6 |
| 8.7 | 2.98 | 4.19 | 3.08 | 0.28 | 0.10 | -0.30 | 3.81 | 4.02 | 4.18 | -0.07 | 0.05 | 0.22 | 2.083 | 0.961 | 84.77 | 20.3 |
| 8.8 | 3.29 | 3.97 | 3.16 | 0.22 | -0.09 | -0.42 | 3.91 | 4.10 | 3.90 | 0.12 | 0.07 | 0.02 | 2.091 | 0.949 | 84.64 | 20.1 |
| 8.9 | 3.12 | 3.90 | 3.27 | 0.18 | -0.11 | -0.27 | 4.13 | 4.12 | 3.93 | 0.10 | -0.09 | -0.12 | 2.091 | 0.971 | 87.59 | 20.4 |
| 9.0 | 2.92 | 3.84 | 3.32 | 0.20 | -0.02 | -0.22 | 3.91 | 4.19 | 3.94 | 0.24 | -0.10 | -0.09 | 2.073 | 0.968 | 88.30 | 20.1 |
| 9.1 | 3.13 | 3.81 | 3.40 | -0.02 | -0.02 | -0.19 | 3.70 | 4.28 | 4.04 | 0.32 | -0.09 | -0.14 | 2.089 | 0.959 | 88.42 | 20.1 |
| 9.2 | 3.38 | 3.72 | 3.38 | -0.12 | 0.05 | -0.14 | 3.82 | 4.33 | 4.14 | 0.16 | -0.15 | -0.15 | 2.106 | 0.972 | 90.67 | 20.5 |
| 9.3 | 3.43 | 3.84 | 3.32 | -0.07 | 0.11 | -0.10 | 4.00 | 4.43 | 4.22 | 0.10 | -0.01 | -0.16 | 2.124 | 0.992 | 93.50 | 20.9 |
| 9.4 | 3.46 | 3.69 | 3.38 | -0.09 | 0.02 | -0.04 | 4.10 | 4.74 | 4.12 | 0.08 | 0.02 | -0.18 | 2.130 | 1.014 | 96.57 | 21.3 |
| 9.5 | 3.57 | 3.60 | 3.66 | -0.06 | -0.02 | 0.02 | 4.23 | 4.69 | 4.34 | 0.01 | 0.02 | -0.14 | 2.158 | 1.023 | 98.54 | 21.7 |
| 9.6 | 3.73 | 3.76 | 3.62 | 0.07 | -0.12 | 0.08 | 4.48 | 5.02 | 4.71 | 0.04 | -0.04 | -0.15 | 2.204 | 1.074 | 104.51 | 22.8 |
| 9.7 | 3.76 | 3.40 | 3.55 | -0.01 | -0.08 | 0.21 | 4.99 | 5.52 | 4.88 | 0.24 | -0.23 | -0.03 | 2.216 | 1.158 | 113.83 | 24.1 |
| 9.8 | 3.46 | 2.85 | 3.66 | -0.23 | 0.17 | 0.14 | 5.48 | 5.50 | 5.22 | 0.14 | -0.27 | 0.16 | 2.198 | 1.228 | 121.97 | 25.2 |
| 9.9 | 2.91 | 2.69 | 3.50 | -0.21 | 0.30 | 0.03 | 5.73 | 5.32 | 5.90 | -0.03 | -0.06 | 0.20 | 2.173 | 1.299 | 130.37 | 26.1 |
| 10.0 | 2.51 | 2.63 | 2.71 | -0.07 | 0.22 | -0.07 | 5.61 | 5.31 | 6.43 | -0.12 | 0.13 | 0.24 | 2.117 | 1.366 | 138.48 | 26.8 |
| 10.1 | 2.38 | 2.59 | 1.94 | -0.01 | 0.05 | -0.22 | 5.49 | 5.36 | 6.14 | -0.02 | 0.18 | 0.17 | 2.051 | 1.380 | 141.28 | 26.9 |
| 10.2 | 2.38 | 2.54 | 1.78 | -0.02 | -0.05 | -0.24 | 5.57 | 5.51 | 5.84 | -0.02 | 0.08 | 0.02 | 2.038 | 1.385 | 143.17 | 26.9 |
| 10.3 | 2.19 | 2.37 | 1.61 | -0.03 | -0.01 | -0.17 | 5.86 | 5.77 | 5.81 | 0.03 | -0.01 | -0.04 | 2.028 | 1.434 | 149.65 | 27.8 |
| 10.4 | 1.84 | 2.00 | 1.51 | -0.08 | 0.04 | -0.11 | 6.01 | 5.89 | 5.72 | 0.00 | 0.03 | -0.02 | 1.990 | 1.476 | 155.56 | 28.4 |
| 10.5 | 1.41 | 1.77 | 1.38 | -0.12 | -0.02 | -0.15 | 6.11 | 5.85 | 5.97 | -0.07 | 0.04 | 0.02 | 1.960 | 1.525 | 162.25 | 29.3 |
| 10.6 | 0.96 | 1.56 | 0.79 | 0.00 | 0.02 | -0.23 | 5.92 | 5.96 | 6.07 | -0.21 | 0.00 | 0.01 | 1.896 | 1.578 | 169.58 | 30.3 |
| 10.7 | 0.80 | 1.24 | 0.27 | 0.21 | -0.03 | -0.24 | 5.74 | 5.95 | 5.65 | -0.07 | 0.04 | -0.14 | 1.817 | 1.591 | 172.50 | 30.7 |
| 10.8 | 0.55 | 1.06 | 0.31 | 0.06 | -0.01 | -0.14 | 5.66 | 5.94 | 5.21 | 0.10 | -0.08 | -0.18 | 1.772 | 1.581 | 173.09 | 30.5 |
| 10.9 | 0.42 | 0.74 | 0.37 | 0.00 | 0.09 | -0.07 | 5.44 | 6.02 | 5.12 | -0.03 | -0.01 | -0.19 | 1.740 | 1.587 | 175.36 | 30.6 |
| 11.0 | 0.39 | 0.39 | 0.40 | 0.12 | 0.06 | -0.01 | 5.40 | 5.94 | 5.12 | -0.02 | 0.02 | -0.12 | 1.717 | 1.598 | 178.15 | 30.8 |
| 11.1 | 0.20 | 0.12 | 0.27 | 0.12 | 0.06 | -0.04 | 5.50 | 5.81 | 5.26 | 0.11 | 0.09 | -0.06 | 1.691 | 1.633 | 183.67 | 31.7 |
| 11.2 | -0.11 | -0.15 | 0.01 | 0.06 | -0.06 | -0.09 | 5.41 | 5.77 | 5.30 | 0.14 | 0.07 | -0.07 | 1.644 | 1.670 | 189.61 | 32.8 |
| 11.3 | -0.33 | -0.52 | -0.35 | -0.02 | -0.02 | -0.09 | 5.34 | 5.58 | 5.27 | 0.21 | -0.02 | -0.13 | 1.583 | 1.705 | 195.24 | 33.9 |
| 11.4 | -0.67 | -0.77 | -0.69 | -0.15 | 0.02 | -0.05 | 5.19 | 5.33 | 5.00 | 0.13 | 0.01 | -0.11 | 1.501 | 1.723 | 199.05 | 34.9 |
| 11.5 | -0.90 | -0.96 | -0.83 | -0.13 | 0.02 | -0.10 | 4.91 | 5.06 | 4.74 | 0.01 | 0.03 | -0.14 | 1.430 | 1.715 | 199.90 | 35.3 |
| 11.6 | -1.05 | -1.15 | -0.99 | -0.09 | 0.00 | -0.04 | 4.66 | 4.80 | 4.50 | 0.00 | 0.04 | -0.22 | 1.362 | 1.709 | 200.93 | 35.9 |
| 11.7 | -1.20 | -1.26 | -1.13 | -0.07 | -0.03 | 0.06 | 4.45 | 4.48 | 4.20 | -0.02 | 0.07 | -0.18 | 1.293 | 1.693 | 200.73 | 36.3 |
| 11.8 | -1.39 | -1.35 | -1.08 | -0.05 | -0.10 | 0.02 | 4.10 | 4.16 | 3.82 | -0.02 | 0.01 | -0.12 | 1.215 | 1.658 | 198.26 | 36.5 |
| 11.9 | -1.32 | -1.24 | -0.90 | -0.03 | -0.05 | 0.02 | 3.65 | 3.82 | 3.69 | -0.03 | -0.06 | -0.19 | 1.171 | 1.588 | 191.55 | 35.3 |
| 12.0 | -1.09 | -1.13 | -0.91 | 0.00 | -0.01 | 0.11 | 3.42 | 3.71 | 3.64 | -0.02 | -0.06 | -0.17 | 1.162 | 1.547 | 188.10 | 34.2 |
| 12.1 | -0.94 | -1.11 | -0.90 | -0.01 | 0.02 | 0.13 | 3.35 | 3.58 | 3.47 | 0.01 | -0.05 | -0.12 | 1.145 | 1.514 | 185.64 | 33.5 |
| 12.2 | -0.86 | -1.05 | -0.80 | -0.04 | 0.05 | 0.14 | 3.30 | 3.47 | 3.38 | 0.00 | -0.04 | -0.09 | 1.140 | 1.483 | 183.39 | 32.7 |
| 12.3 | -0.74 | -1.00 | -0.71 | -0.01 | 0.04 | 0.14 | 3.27 | 3.39 | 3.39 | 0.00 | 0.01 | -0.04 | 1.148 | 1.460 | 182.01 | 31.9 |
| 12.4 | -0.70 | -0.99 | -0.79 | -0.03 | 0.00 | 0.09 | 3.40 | 3.40 | 3.49 | 0.01 | -0.03 | -0.06 | 1.162 | 1.476 | 185.53 | 32.2 |
| 12.5 | -0.88 | -1.09 | -0.96 | -0.03 | 0.06 | 0.17 | 3.43 | 3.32 | 3.38 | -0.02 | -0.02 | -0.06 | 1.127 | 1.499 | 189.87 | 33.4 |
| 12.6 | -0.99 | -1.09 | -0.99 | 0.02 | 0.04 | 0.17 | 3.33 | 3.22 | 3.28 | 0.00 | 0.02 | 0.04 | 1.098 | 1.493 | 190.62 | 33.8 |
| 13.0 | -1.27 | -1.21 | -1.09 | -0.07 | -0.03 | -0.01 | 2.93 | 2.73 | 2.83 | 0.00 | 0.06 | 0.07 | 0.970 | 1.460 | 192.37 | 35.5 |
| 13.5 | -1.31 | -1.09 | -1.20 | 0.01 | -0.07 | -0.09 | 2.32 | 2.14 | 2.39 | -0.07 | 0.06 | 0.04 | 0.831 | 1.375 | 188.09 | 36.5 |
| 14.0 | -1.09 | -0.98 | -1.05 | 0.03 | 0.00 | -0.08 | 1.72 | 1.86 | 1.86 | -0.03 | 0.01 | 0.01 | 0.725 | 1.251 | 177.55 | 36.2 |
| 14.5 | -0.94 | -0.81 | -1.01 | 0.00 | -0.04 | -0.04 | 1.56 | 1.65 | 1.56 | 0.03 | -0.01 | -0.02 | 0.677 | 1.175 | 172.62 | 35.5 |
| 15.0 | -0.74 | -0.83 | -0.76 | -0.01 | 0.01 | 0.00 | 1.41 | 1.30 | 1.32 | -0.04 | 0.02 | -0.01 | 0.622 | 1.078 | 163.85 | 34.4 |
| 15.5 | -0.74 | -0.57 | -0.61 | 0.02 | -0.02 | 0.01 | 1.13 | 1.21 | 1.15 | -0.03 | -0.01 | -0.04 | 0.587 | 0.991 | 155.74 | 33.0 |
| 16.0 | -0.47 | -0.46 | -0.52 | 0.05 | 0.00 | -0.01 | 1.02 | 1.11 | 1.03 | 0.03 | 0.01 | 0.01 | 0.580 | 0.907 | 147.03 | 30.1 |
| 16.5 | -0.42 | -0.47 | -0.38 | -0.03 | 0.01 | 0.00 | 0.91 | 1.00 | 0.95 | 0.00 | -0.01 | -0.01 | 0.557 | 0.858 | 143.43 | 29.5 |
| 17.0 | -0.31 | -0.40 | -0.35 | 0.01 | 0.00 | 0.04 | 0.98 | 0.95 | 0.92 | -0.01 | 0.01 | -0.02 | 0.575 | 0.826 | 142.24 | 27.3 |
| 17.5 | -0.33 | -0.33 | -0.34 | -0.01 | 0.01 | 0.01 | 0.75 | 0.78 | 0.76 | 0.00 | 0.01 | -0.01 | 0.499 | 0.762 | 135.24 | 29.5 |
| 18.0 | -0.24 | -0.20 | -0.23 | 0.03 | -0.02 | 0.00 | 0.69 | 0.71 | 0.71 | -0.02 | 0.00 | -0.02 | 0.508 | 0.693 | 126.44 | 26.2 |
| 18.5 | -0.15 | -0.16 | -0.13 | 0.01 | 0.00 | -0.01 | 0.63 | 0.67 | 0.62 | 0.02 | 0.01 | 0.01 | 0.507 | 0.634 | 118.96 | 24.2 |
| 19.0 | -0.08 | -0.11 | -0.10 | 0.00 | -0.01 | 0.00 | 0.58 | 0.63 | 0.57 | 0.00 | -0.01 | -0.02 | 0.503 | 0.590 | 113.68 | 22.9 |
| 19.5 | -0.02 | -0.04 | 0.02 | 0.00 | 0.01 | 0.01 | 0.54 | 0.55 | 0.55 | 0.01 | 0.00 | -0.01 | 0.516 | 0.530 | 104.72 | 20.0 |
| 20.0 | 0.03 | 0.01 | 0.06 | 0.01 | -0.01 | 0.01 | 0.54 | 0.49 | 0.53 | 0.00 | 0.00 | 0.01 | 0.525 | 0.495 | 100.30 | 18.3 |
| 20.5 | 0.05 | 0.05 | 0.03 | 0.01 | 0.02 | 0.01 | 0.46 | 0.49 | 0.50 | 0.02 | -0.02 | 0.01 | 0.513 | 0.470 | 97.65 | 18.3 |
| 21.0 | 0.08 | 0.09 | 0.09 | -0.01 | 0.01 | -0.01 | 0.43 | 0.45 | 0.44 | 0.00 | 0.01 | 0.00 | 0.516 | 0.425 | 90.49 | 16.8 |
| 21.5 | 0.12 | 0.12 | 0.12 | -0.01 | -0.02 | -0.01 | 0.43 | 0.44 | 0.42 | -0.01 | 0.01 | -0.01 | 0.531 | 0.403 | 87.75 | 15.3 |
| 22.0 | 0.15 | 0.13 | 0.12 | 0.00 | 0.00 | 0.01 | 0.39 | 0.40 | 0.40 | 0.00 | -0.01 | 0.00 | 0.525 | 0.376 | 83.93 | 14.9 |
| 22.5 | 0.15 | 0.17 | 0.15 | 0.00 | 0.00 | -0.01 | 0.35 | 0.38 | 0.34 | 0.00 | 0.01 | 0.00 | 0.523 | 0.341 | 77.70 | 14.1 |
| 23.0 | 0.19 | 0.18 | 0.18 | 0.00 | 0.00 | -0.01 | 0.30 | 0.32 | 0.31 | 0.00 | -0.01 | -0.02 | 0.521 | 0.298 | 69.47 | 13.2 |
| 23.5 | 0.22 | 0.20 | 0.21 | -0.01 | -0.01 | 0.01 | 0.28 | 0.29 | 0.28 | 0.00 | 0.00 | 0.00 | 0.531 | 0.267 | 63.54 | 12.1 |
| 24.0 | 0.24 | 0.24 | 0.24 | 0.01 | 0.00 | 0.01 | 0.25 | 0.24 | 0.26 | 0.00 | -0.01 | 0.00 | 0.540 | 0.233 | 56.56 | 11.0 |
| 24.5 | 0.27 | 0.27 | 0.27 | 0.00 | 0.01 | 0.01 | 0.23 | 0.23 | 0.23 | 0.01 | 0.00 | 0.00 | 0.559 | 0.205 | 50.91 | 9.6 |
| 25.0 | 0.29 | 0.29 | 0.30 | 0.00 | 0.00 | 0.00 | 0.21 | 0.21 | 0.19 | 0.00 | 0.00 | 0.00 | 0.570 | 0.179 | 45.36 | 8.7 |

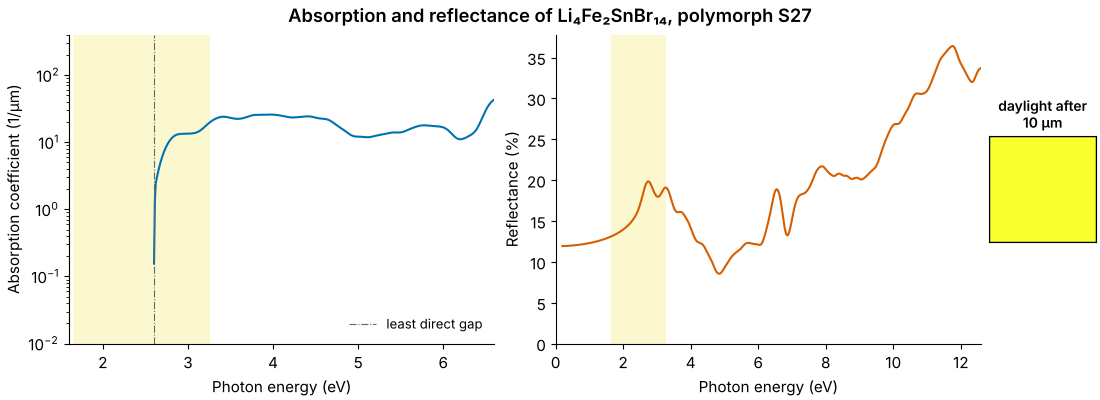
The absorption coefficient of the mean permittivity (left), and the reflectance face on as a mean over polarisations, smoothed by 0.05 eV (middle), moved up by 0.69 eV to HSE06's gap. Yellow marks the visible range. The square is the colour of daylight after 10 µm of the crystal, with no loss to reflection.

Daylight that has passed 10 µm of the crystal has the CIELAB coordinates L* 99, a* -27, b* 90, which is yellow. With no shift it has L* 10, a* 47, b* 17, which is dark red. Daylight and the eye are the CIE's standards, D65 and the observer of 1931.

These are the most prominent peaks of the mean ε₂ between bands below 13 eV, after smoothing by 0.1 eV. The shares are those of the transitions within 0.25 eV of each, by the shells on which they start and end.

| Energy (eV) | ε₂ | Largest shares |
| --- | --- | --- |
| 3.38 | 2.93 | Br p → Fe d 62% and Br p → Br p 25% |
| 5.78 | 1.19 | Br p → Fe d 53% and Br p → Br p 24% |
| 6.64 | 2.65 | Br p → Br p 36%, Br p → Sn s 12% and Br p → Fe d 12% |
| 10.52 | 5.93 | Br p → Br d 35% and Br p → Br p 24% |

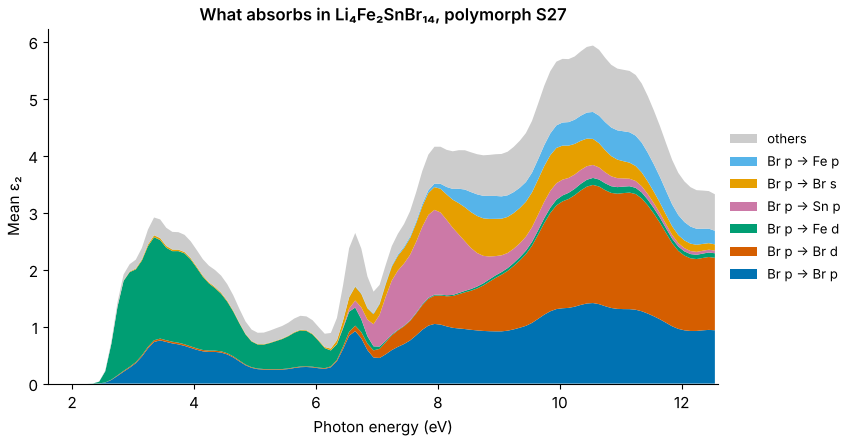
The mean ε₂, moved up by 0.69 eV to HSE06's gap, smoothed by 0.1 eV and split by the shells on which its transitions start and end. The shares are those at the coarser mesh's points, by the states' weights in the atoms' spheres.

#### Energy loss and films

A fast electron loses energy in proportion to −Im(1/ε), which peaks at a plasmon, where ε₁ passes through zero. A peak at which ε₁ stays far from zero comes from transitions between bands, and the main plasmon can lie above the range shown. Local fields, which are left out, move such peaks, and transitions above 30 eV count here only by their static part.

A free-standing film of thickness d passes the share |(1 − r²) e^(iδ) / (1 − r² e^(2iδ))|² of the light, with r = (√ε − 1)/(√ε + 1) and δ = 2π √ε d/λ. The table gives it in %, for the mean permittivity.

| Wavelength (nm) | 50 nm | 200 nm | 1000 nm |
| --- | --- | --- | --- |
| 193 | 26.6 | 1.7 | 0.0 |
| 248 | 47.1 | 7.6 | 0.0 |
| 355 | 23.1 | 0.7 | 0.0 |
| 405 | 31.5 | 4.5 | 0.0 |
| 486 | 48.8 | 99.5 | 89.7 |
| 589 | 60.0 | 56.2 | 56.4 |
| 656 | 64.8 | 65.4 | 61.2 |
| 1064 | 82.1 | 79.9 | 96.9 |
| 1550 | 90.5 | 61.6 | 68.3 |
| 2500 | 96.1 | 68.6 | 66.9 |

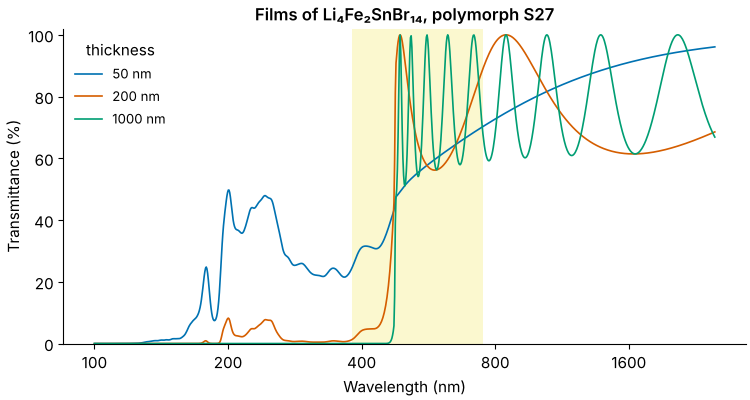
The transmittance of free-standing films of fine grains, with their interference fringes, moved up by 0.69 eV to HSE06's gap. Yellow marks the visible range.

#### Refractive index

Under the gap the principal indices are the roots of the tensor's eigenvalues, and the birefringence is the greatest less the least. The lattice's part, which lowers the index in the infrared, is left out.

| Wavelength (nm) | Least | Middle | Greatest | Mean | Birefringence |
| --- | --- | --- | --- | --- | --- |
| 589 | 2.160 | 2.222 | 2.266 | 2.216 | 0.106 |
| 656 | 2.122 | 2.177 | 2.214 | 2.171 | 0.092 |
| 1064 | 2.051 | 2.097 | 2.123 | 2.090 | 0.071 |
| 1550 | 2.033 | 2.077 | 2.100 | 2.070 | 0.067 |
| 2500 | 2.024 | 2.066 | 2.089 | 2.060 | 0.065 |
| 5000 | 2.020 | 2.062 | 2.084 | 2.055 | 0.064 |

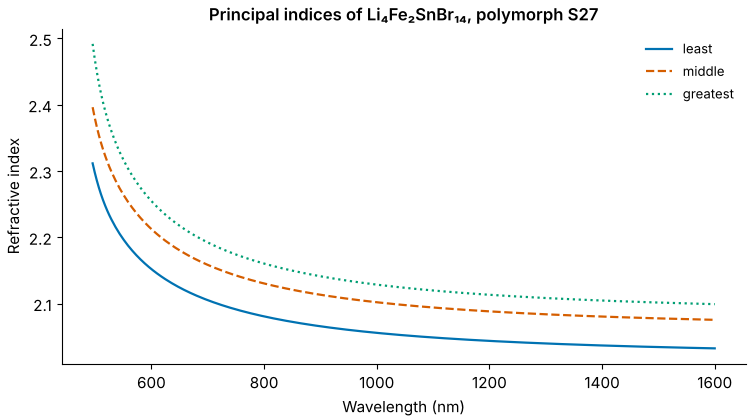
The three principal refractive indices where the crystal doesn't absorb by direct transitions, moved up by 0.69 eV to HSE06's gap. The lattice's part is left out.

Up to 1.95 eV the mean permittivity fits Sellmeier's form n² = 3.0324 + 1.1873 λ²/(λ² − 0.12651), with λ in µm, and misses by 5.1e-04 as a root mean square. From it come the group index, n − λ dn/dλ, and the dispersion of the group velocity, λ³/(2πc²) d²n/dλ². The lattice's part, which turns the dispersion negative in the infrared, is left out.

| Wavelength (nm) | Index | Group index | Dispersion (fs²/mm) |
| --- | --- | --- | --- |
| 656 | 2.171 | 2.494 | 1692 |
| 1064 | 2.090 | 2.171 | 525 |
| 1550 | 2.070 | 2.104 | 296 |
| 2500 | 2.060 | 2.072 | 166 |

#### As a solar absorber

A film of thickness d with a mirror behind it absorbs the share 1 − exp(−2αd) of each energy in the standard spectrum AM1.5G (ASTM G173, 1000 W/m²), which gives its short-circuit current J. Its dark current is taken as the emission of a perfect absorber with its gap of 2.5970 eV, without spin–orbit coupling, at 300 K: J₀ = 2πq (kT)³ (x² + 2x + 2) exp(−x)/(h³c²) = 6.64e-38 mA/cm², with q the electron's charge and x the gap over kT. So a weak edge lowers the current, and isn't allowed to raise the open-circuit voltage, V = kT ln(J/J₀ + 1)/q. The efficiency is the greatest power on the diode's curve, J × V × the fill factor, over the sunlight's. All the sunlight above the gap would give 5.1 mA/cm² and 10.7%, which is Shockley and Queisser's limit. Defects, reflection and transport are left out.

| Thickness (nm) | J (mA/cm²) | Share of the light above the gap (%) | V (V) | Fill factor | Efficiency (%) |
| --- | --- | --- | --- | --- | --- |
| 50 | 3.27 | 64 | 2.244 | 0.938 | 6.9 |
| 100 | 4.18 | 82 | 2.250 | 0.938 | 8.8 |
| 200 | 4.68 | 92 | 2.253 | 0.938 | 9.9 |
| 500 | 4.93 | 97 | 2.254 | 0.938 | 10.4 |
| 1000 | 4.99 | 98 | 2.255 | 0.938 | 10.5 |
| 2000 | 5.01 | 99 | 2.255 | 0.938 | 10.6 |
| 5000 | 5.01 | 99 | 2.255 | 0.938 | 10.6 |

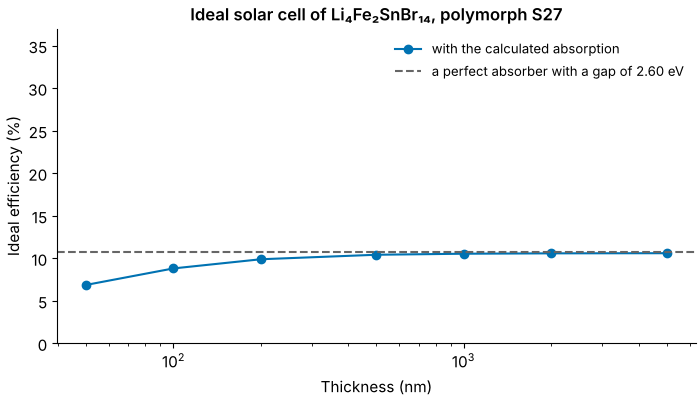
An ideal solar cell's efficiency against the film's thickness, with two passes of the light and a perfect absorber's dark current.

#### Error bars

Each value was found again from the coarser mesh's spectrum, and with the gap raised by its own error bar. Its error bar is the root of the sum of the two changes' squares. That covers the sampling of the Brillouin zone alone. The last column has each value with r²SCAN+rVV10+U's own gap, and so shows how much it hangs on the functional. Neither covers excitons, local fields or the lattice's motion.

|  | Finer mesh | Coarser mesh | Gap raised by its error bar | ± | With no shift |
| --- | --- | --- | --- | --- | --- |
| Mean electronic permittivity after the shift | 4.219 | 4.264 | 4.182 | 0.058 | 4.618 |
| Least principal permittivity | 4.076 | 4.124 | 4.043 | 0.058 | 4.439 |
| Greatest principal permittivity | 4.336 | 4.378 | 4.297 | 0.058 | 4.769 |
| Mean index at 589 nm | 2.2158 | 2.2355 | 2.1935 | 0.0298 | – |
| Birefringence at 589 nm without local fields | 0.1056 | 0.1059 | 0.0999 | 0.0058 | – |
| Energy at which absorption first reaches 1 per µm (eV) | 2.608 | 2.606 | 2.678 | 0.069 | 1.913 |
| Absorption 0.5 eV above the least direct gap (1/µm) | 13.98 | 14.87 | 14.34 | 0.97 | 10.69 |
| Absorption 1 eV above the least direct gap (1/µm) | 22.32 | 23.17 | 22.83 | 0.99 | 17.74 |
| Ideal solar efficiency of a 500 nm film (%) | 10.42 | 10.48 | 9.12 | 1.30 | 24.39 |
| Ideal solar efficiency of a 2 µm film (%) | 10.58 | 10.59 | 9.21 | 1.38 | 24.80 |
| Solar limit of a perfect absorber with the same gap (%) | 10.72 | 10.72 | 9.31 | 1.41 | 24.96 |
| Reflectance at 589 nm (%) | 14.29 | 14.58 | 13.97 | 0.43 | 20.21 |

The error bar of HSE06's gaps is the 0.0763 eV between its two meshes, and covers the mesh alone.

#### Limits

The shift rests on HSE06. Another hybrid can give another gap, which the error bars don't cover.

Local fields differ between the axes, so they can change the birefringence by far more than its error bar here. A self-consistent response to a field includes them, and this spectrum doesn't.

Gaussians at a few k-points give the absorption just above the edge as separate bumps, and what they spill under the least direct gap is cut from ε₂ but kept in ε₁. So the onset and any thin film's efficiency are rough.

Transitions within an open shell (d–d or f–f), which are weak but can set a crystal's colour, aren't described by independent electrons. Nor are the multiplets and the pull of a hole left in such a shell, so an edge that starts on one is rough.



Further known sources of error: the limited number of empty bands.

## Carrier masses of Li4Fe2SnBr14 (S27)

The bands are VASP's, in r²SCAN, with a Hubbard U where the polymorph has one.

The values are those of state S27, which stands for the polymorph.

### The bands

The cell, in Å, is the one relaxed in r²SCAN+rVV10, with 42 atoms. Tensors below are in its Cartesian frame, directions in square brackets are the nearest short multiples of its vectors, within 8°, and k-points are fractions of its reciprocal vectors.

```
    6.5135     0.0015    -0.0028
    2.2299    13.0219    -0.0108
    3.2481     3.9159    12.7578
```

The density was found in r²SCAN+U without spin–orbit coupling, in VASP, with plane waves to 500 eV on a 4×2×2 mesh. rVV10, which serves the forces, is left out. U − J is 2.2 eV on Fe d, as fixed by matching HSE06's moment in this compound. The moments were started opposed, as in the lowest of the calculated orders that fit this cell, and the cell ended with 0.0 μB. That state is kept at every temperature.

VASP printed these iterations, with the energy, its change and the residuals:

```
       N       E                     dE             d eps       ncg     rms          rms(c)
DAV:   1     0.337634273197E+04    0.33763E+04   -0.13569E+05 18705   0.415E+03
DAV:   2     0.171834015295E+03   -0.32045E+04   -0.30525E+04 18375   0.129E+03
DAV:   3    -0.518234947756E+03   -0.69007E+03   -0.66239E+03 18255   0.375E+02
DAV:   4    -0.645435300858E+03   -0.12720E+03   -0.12509E+03 18720   0.190E+02
DAV:   5    -0.662838423643E+03   -0.17403E+02   -0.17202E+02 18300   0.794E+01
DAV:   6    -0.665718994994E+03   -0.28806E+01   -0.28440E+01 18720   0.334E+01    0.524E+01
DAV:   7    -0.558419605388E+03    0.10730E+03   -0.14366E+02 16545   0.157E+02    0.246E+01
DAV:   8    -0.560386981699E+03   -0.19674E+01   -0.21229E+01 18540   0.446E+01    0.197E+01
DAV:   9    -0.559644966044E+03    0.74202E+00   -0.48369E+00 17910   0.173E+01    0.139E+01
DAV:  10    -0.559243801219E+03    0.40116E+00   -0.48510E+00 16080   0.217E+01    0.535E+00
DAV:  11    -0.559435129457E+03   -0.19133E+00   -0.86750E-01 18300   0.944E+00    0.273E+00
DAV:  12    -0.559437468513E+03   -0.23391E-02   -0.61936E-02 18090   0.133E+00    0.261E+00
DAV:  13    -0.559431730126E+03    0.57384E-02   -0.72137E-03 18300   0.803E-01    0.224E+00
DAV:  14    -0.559407247404E+03    0.24483E-01   -0.17413E-01 16575   0.401E+00    0.104E+00
DAV:  15    -0.559414015371E+03   -0.67680E-02   -0.41130E-02 17475   0.115E+00    0.632E-01
DAV:  16    -0.559413519008E+03    0.49636E-03   -0.29849E-03 17640   0.443E-01    0.522E-01
DAV:  17    -0.559412358075E+03    0.11609E-02   -0.44902E-03 16095   0.373E-01    0.315E-01
DAV:  18    -0.559413452254E+03   -0.10942E-02   -0.50136E-03 17040   0.392E-01    0.178E-01
DAV:  19    -0.559413571043E+03   -0.11879E-03   -0.46064E-04 11640   0.222E-01    0.152E-01
DAV:  20    -0.559413740559E+03   -0.16952E-03   -0.10348E-04  7995   0.159E-01    0.573E-02
DAV:  21    -0.559413803551E+03   -0.62992E-04   -0.54892E-04 11775   0.145E-01    0.221E-02
DAV:  22    -0.559413823279E+03   -0.19728E-04   -0.64914E-05  6840   0.895E-02    0.174E-02
DAV:  23    -0.559413823366E+03   -0.87028E-07   -0.43533E-05  6840   0.980E-02
   1 F= -.55941382E+03 E0= -.55941382E+03  d E =-.236193E-27  mag=    -0.0000
```

Transport needs the bands' slopes within a few kT of each edge, which a uniform mesh smooths over where a valley is narrow. So the levels were found on an 8×4×4 mesh. No band bends sharply enough near an edge to need a finer spacing there. The mesh has 68 distinct k-points. 74 valence and 24 conduction levels come within 1.2 eV of the edges, and BoltzTraP2 fitted each by a Fourier series that reaches 94 Å in real space. The density, the levels and the fit took 93 minutes on 60 CPUs.

These are the levels in eV that VASP returned at those k-points, beginning with the nearest to either edge. V1 is the highest valence level and C1 the lowest conduction level.

| k | V3 | V2 | V1 | C1 | C2 | C3 |
| --- | --- | --- | --- | --- | --- | --- |
| (0, 0.25, −0.25) | −0.0421 | 0.0402 | 0.0402 | 1.9459 | 1.9459 | 1.9745 |
| (0.375, −0.25, −0.25) | −0.0982 | −0.0661 | −0.0661 | 1.9284 | 1.9284 | 1.9725 |
| (0.375, 0, −0.25) | −0.0814 | −0.0183 | −0.0183 | 1.9286 | 1.9286 | 1.9722 |
| (0.375, 0.5, −0.25) | −0.1055 | −0.0385 | −0.0385 | 1.9299 | 1.9299 | 1.9723 |
| (0.375, 0.25, −0.25) | −0.0549 | −0.0340 | −0.0340 | 1.9302 | 1.9302 | 1.9718 |
| (0.375, −0.25, 0.5) | −0.0815 | −0.0547 | −0.0547 | 1.9302 | 1.9302 | 1.9703 |
| (0.375, 0, 0.5) | −0.0719 | −0.0287 | −0.0287 | 1.9308 | 1.9308 | 1.9723 |
| (0.375, 0.5, 0.5) | −0.0984 | −0.0500 | −0.0500 | 1.9309 | 1.9309 | 1.9695 |
| (0.375, 0.25, 0.5) | −0.0716 | −0.0265 | −0.0265 | 1.9317 | 1.9317 | 1.9714 |
| (0.5, 0.5, 0.5) | −0.1077 | −0.0780 | −0.0780 | 1.9331 | 1.9331 | 1.9445 |
| (0.375, 0, 0) | −0.0715 | −0.0179 | −0.0179 | 1.9334 | 1.9334 | 1.9704 |
| (0.375, −0.25, 0) | −0.0860 | −0.0309 | −0.0309 | 1.9335 | 1.9335 | 1.9714 |
| (0.5, 0.5, 0.25) | −0.0953 | −0.0474 | −0.0474 | 1.9335 | 1.9335 | 1.9455 |
| (0.5, 0.25, 0.25) | −0.0948 | −0.0804 | −0.0804 | 1.9340 | 1.9340 | 1.9450 |
| (0.375, 0.25, 0) | −0.0565 | −0.0402 | −0.0402 | 1.9343 | 1.9343 | 1.9676 |
| (0.375, 0.5, 0) | −0.0640 | −0.0215 | −0.0215 | 1.9344 | 1.9344 | 1.9687 |
| (0.5, 0.5, 0) | −0.1091 | −0.0428 | −0.0428 | 1.9352 | 1.9352 | 1.9452 |
| (0.5, 0.25, 0.5) | −0.0775 | −0.0610 | −0.0610 | 1.9353 | 1.9353 | 1.9443 |
| (0.375, −0.25, 0.25) | −0.0754 | −0.0055 | −0.0055 | 1.9354 | 1.9354 | 1.9693 |
| (0.375, 0, 0.25) | −0.0505 | −0.0212 | −0.0212 | 1.9356 | 1.9356 | 1.9706 |
| (0.375, 0.5, 0.25) | −0.0782 | −0.0097 | −0.0097 | 1.9356 | 1.9356 | 1.9661 |
| (0.375, 0.25, 0.25) | −0.0639 | −0.0300 | −0.0300 | 1.9358 | 1.9358 | 1.9672 |
| (0.5, 0.25, 0) | −0.0899 | −0.0601 | −0.0601 | 1.9358 | 1.9358 | 1.9445 |
| (0.5, 0.25, −0.25) | −0.0633 | −0.0384 | −0.0384 | 1.9361 | 1.9361 | 1.9451 |
| (0.5, 0, 0.25) | −0.0859 | −0.0365 | −0.0365 | 1.9366 | 1.9366 | 1.9446 |
| (0.125, 0.5, 0) | −0.0605 | 0.0312 | 0.0312 | 1.9485 | 1.9485 | 1.9998 |
| (0.5, 0, 0) | −0.0827 | −0.0360 | −0.0360 | 1.9369 | 1.9369 | 1.9435 |
| (0.125, 0.25, 0) | −0.0640 | 0.0310 | 0.0310 | 1.9502 | 1.9502 | 1.9971 |
| (0.5, 0, 0.5) | −0.0769 | −0.0420 | −0.0420 | 1.9375 | 1.9375 | 1.9443 |
| (0, 0.25, 0) | −0.0638 | 0.0300 | 0.0300 | 1.9418 | 1.9418 | 1.9736 |
| (0, 0, 0) | −0.0070 | 0.0216 | 0.0216 | 1.9402 | 1.9402 | 1.9747 |
| (0.125, 0.25, −0.25) | −0.0345 | 0.0269 | 0.0269 | 1.9526 | 1.9526 | 1.9929 |
| (0.125, 0, 0.5) | −0.0288 | 0.0263 | 0.0263 | 1.9533 | 1.9533 | 1.9879 |
| (0, 0.5, 0) | −0.0504 | 0.0233 | 0.0233 | 1.9435 | 1.9435 | 1.9725 |
| (0.125, −0.25, 0.25) | −0.0594 | 0.0243 | 0.0243 | 1.9490 | 1.9490 | 1.9966 |
| (0.125, 0.25, 0.5) | −0.0294 | 0.0240 | 0.0240 | 1.9531 | 1.9531 | 1.9894 |
| (0, 0.25, 0.25) | −0.0504 | −0.0006 | −0.0006 | 1.9442 | 1.9442 | 1.9748 |
| (0, 0, 0.25) | −0.0217 | 0.0211 | 0.0211 | 1.9444 | 1.9444 | 1.9757 |
| (0.25, 0.5, 0) | −0.0518 | 0.0228 | 0.0228 | 1.9629 | 1.9629 | 1.9716 |
| (0, 0.5, 0.25) | −0.0412 | 0.0027 | 0.0027 | 1.9457 | 1.9457 | 1.9739 |
| (0, 0.25, 0.5) | −0.0703 | 0.0220 | 0.0220 | 1.9481 | 1.9481 | 1.9734 |
| (0.125, 0, 0.25) | −0.0323 | 0.0216 | 0.0216 | 1.9494 | 1.9494 | 1.9968 |
| (0.125, −0.25, 0) | −0.0501 | 0.0160 | 0.0160 | 1.9468 | 1.9468 | 1.9998 |
| (0, 0.5, 0.5) | −0.0695 | −0.0247 | −0.0247 | 1.9478 | 1.9478 | 1.9741 |
| (0, 0, 0.5) | −0.0307 | 0.0196 | 0.0196 | 1.9483 | 1.9483 | 1.9723 |
| (0.125, 0, 0) | −0.0159 | 0.0195 | 0.0195 | 1.9485 | 1.9485 | 1.9981 |
| (0.125, 0, −0.25) | −0.0373 | 0.0194 | 0.0194 | 1.9526 | 1.9526 | 1.9915 |
| (0.125, 0.5, 0.25) | −0.0585 | 0.0065 | 0.0065 | 1.9502 | 1.9502 | 1.9970 |
| (0.125, 0.25, 0.25) | −0.0428 | 0.0118 | 0.0118 | 1.9507 | 1.9507 | 1.9970 |
| (0.125, −0.25, −0.25) | −0.0530 | −0.0075 | −0.0075 | 1.9507 | 1.9507 | 1.9917 |
| (0.125, 0.5, −0.25) | −0.0497 | 0.0112 | 0.0112 | 1.9508 | 1.9508 | 1.9931 |
| (0.25, 0.5, 0.25) | −0.0563 | 0.0166 | 0.0166 | 1.9623 | 1.9623 | 1.9713 |
| (0.125, 0.5, 0.5) | −0.0392 | 0.0009 | 0.0009 | 1.9524 | 1.9524 | 1.9897 |
| (0.125, −0.25, 0.5) | −0.0465 | 0.0126 | 0.0126 | 1.9527 | 1.9527 | 1.9881 |
| (0.25, 0.25, 0.25) | −0.0431 | 0.0136 | 0.0136 | 1.9631 | 1.9631 | 1.9731 |
| (0.25, 0, 0) | −0.0275 | 0.0125 | 0.0125 | 1.9631 | 1.9631 | 1.9725 |
| (0.25, −0.25, 0) | −0.0451 | 0.0120 | 0.0120 | 1.9628 | 1.9628 | 1.9718 |
| (0.25, 0, −0.25) | −0.0757 | 0.0113 | 0.0113 | 1.9577 | 1.9577 | 1.9720 |
| (0.25, −0.25, 0.5) | −0.0725 | −0.0349 | −0.0349 | 1.9577 | 1.9577 | 1.9707 |
| (0.25, 0, 0.5) | −0.0512 | −0.0088 | −0.0088 | 1.9580 | 1.9580 | 1.9725 |
| (0.25, −0.25, −0.25) | −0.0815 | −0.0193 | −0.0193 | 1.9580 | 1.9580 | 1.9717 |
| (0.25, 0.5, 0.5) | −0.0830 | −0.0174 | −0.0174 | 1.9588 | 1.9588 | 1.9719 |
| (0.25, 0.25, 0.5) | −0.0574 | 0.0043 | 0.0043 | 1.9593 | 1.9593 | 1.9734 |
| (0.25, 0.25, −0.25) | −0.0476 | −0.0173 | −0.0173 | 1.9593 | 1.9593 | 1.9724 |
| (0.25, −0.25, 0.25) | −0.0499 | 0.0087 | 0.0087 | 1.9625 | 1.9625 | 1.9710 |
| (0.25, 0.5, −0.25) | −0.0578 | −0.0135 | −0.0135 | 1.9595 | 1.9595 | 1.9722 |
| (0.25, 0.25, 0) | −0.0500 | 0.0076 | 0.0076 | 1.9632 | 1.9632 | 1.9720 |
| (0.25, 0, 0.25) | −0.0292 | 0.0054 | 0.0054 | 1.9630 | 1.9630 | 1.9729 |

BoltzTraP2 returned 0.0412 eV for the valence band's top and 1.9268 eV for the conduction band's bottom. Their difference is a gap of 1.886 eV, against 1.221 eV in the run that relaxed the cell, which had rVV10 and other settings, and no Hubbard term. The gap is left as it is, with no hybrid's correction.

A series can swing between its points, so 40 further k-points beside the edges were calculated and kept out of the fit:

| k | V1 calculated | V1 fitted | C1 calculated | C1 fitted |
| --- | --- | --- | --- | --- |
| (0.009, 0.243, 0.011) | 0.0294 | 0.0293 | 1.9420 | 1.9419 |
| (0.006, 0.289, −0.028) | 0.0335 | 0.0334 | 1.9426 | 1.9424 |
| (−0.024, 0.274, 0.071) | 0.0183 | 0.0170 | 1.9416 | 1.9415 |
| (−0.044, 0.352, −0.057) | 0.0273 | 0.0284 | 1.9427 | 1.9423 |
| (0.009, 0.243, −0.239) | 0.0405 | 0.0407 | 1.9459 | 1.9458 |
| (0.006, 0.289, −0.278) | 0.0368 | 0.0365 | 1.9466 | 1.9466 |
| (−0.024, 0.274, −0.179) | 0.0388 | 0.0383 | 1.9441 | 1.9439 |
| (−0.044, 0.352, −0.307) | 0.0213 | 0.0216 | 1.9468 | 1.9465 |
| (0.134, 0.243, 0.011) | 0.0296 | 0.0297 | 1.9512 | 1.9516 |
| (0.131, 0.289, −0.028) | 0.0331 | 0.0328 | 1.9510 | 1.9514 |
| (0.101, 0.274, 0.071) | 0.0290 | 0.0258 | 1.9475 | 1.9467 |
| (0.081, 0.352, −0.057) | 0.0376 | 0.0361 | 1.9463 | 1.9454 |
| (0.134, 0.243, −0.239) | 0.0240 | 0.0250 | 1.9536 | 1.9537 |
| (0.131, 0.289, −0.278) | 0.0274 | 0.0244 | 1.9534 | 1.9535 |
| (0.101, 0.274, −0.179) | 0.0338 | 0.0347 | 1.9495 | 1.9490 |
| (0.081, 0.352, −0.307) | 0.0302 | 0.0266 | 1.9488 | 1.9485 |
| (0.134, 0.493, 0.011) | 0.0328 | 0.0319 | 1.9495 | 1.9500 |
| (0.131, −0.461, −0.028) | 0.0255 | 0.0286 | 1.9489 | 1.9494 |
| (0.101, −0.476, 0.071) | 0.0273 | 0.0261 | 1.9462 | 1.9456 |
| (0.081, −0.398, −0.057) | 0.0146 | 0.0190 | 1.9440 | 1.9434 |
| (0.384, −0.007, −0.489) | −0.0292 | −0.0304 | 1.9300 | 1.9300 |
| (0.381, 0.039, 0.472) | −0.0321 | −0.0281 | 1.9312 | 1.9312 |
| (0.351, 0.024, −0.429) | −0.0227 | −0.0239 | 1.9321 | 1.9330 |
| (0.331, 0.102, 0.443) | −0.0292 | −0.0159 | 1.9384 | 1.9409 |
| (0.384, −0.007, −0.239) | −0.0201 | −0.0205 | 1.9281 | 1.9280 |
| (0.381, 0.039, −0.278) | −0.0201 | −0.0199 | 1.9283 | 1.9283 |
| (0.351, 0.024, −0.179) | −0.0112 | −0.0107 | 1.9325 | 1.9335 |
| (0.331, 0.102, −0.307) | −0.0192 | −0.0171 | 1.9351 | 1.9373 |
| (0.384, 0.243, −0.239) | −0.0371 | −0.0350 | 1.9296 | 1.9295 |
| (0.381, 0.289, −0.278) | −0.0283 | −0.0336 | 1.9296 | 1.9296 |
| (0.351, 0.274, −0.179) | −0.0341 | −0.0350 | 1.9341 | 1.9353 |
| (0.331, 0.352, −0.307) | −0.0175 | −0.0264 | 1.9366 | 1.9389 |
| (0.384, 0.493, −0.239) | −0.0381 | −0.0385 | 1.9293 | 1.9291 |
| (0.381, −0.461, −0.278) | −0.0490 | −0.0485 | 1.9288 | 1.9287 |
| (0.351, −0.476, −0.179) | −0.0336 | −0.0325 | 1.9341 | 1.9353 |
| (0.331, −0.398, −0.307) | −0.0547 | −0.0507 | 1.9356 | 1.9378 |
| (0.384, −0.257, −0.239) | −0.0689 | −0.0683 | 1.9278 | 1.9277 |
| (0.381, −0.211, −0.278) | −0.0573 | −0.0643 | 1.9275 | 1.9276 |
| (0.351, −0.226, −0.179) | −0.0528 | −0.0469 | 1.9325 | 1.9336 |
| (0.331, −0.148, −0.307) | −0.0304 | −0.0369 | 1.9341 | 1.9363 |

Over all the bands, weighted by how near each level is to its edge, the root mean square miss is 3.7 meV. The series overshoots the calculated edges by 2 meV at most.

### Valleys and band edges

A valley is a minimum of a band's distance from the gap. Minima with a barrier of under 15 meV between them count as one valley, which is placed at a point of symmetry if it holds one, and its depth is that of its lowest point. These lie within 0.3 eV of their edge. Copies are those that symmetry makes, less any that are joined in that way, and more copies or bands hold more carriers at the same energy. Each band here holds one electron to a cell, since the two spins are counted apart.

| Carriers | k | Depth (eV) | Copies | Bands |
| --- | --- | --- | --- | --- |
| holes | (0.017, 0.25, −0.194) | 0.000 | 1 | 2 |
| holes | (0, 0, 0) | 0.048 | 1 | 2 |
| holes | (−0.133, 0.028, 0.444) | 0.150 | 2 | 2 |
| holes | (0, 0, 0) | 0.157 | 1 | 2 |
| holes | (−0.133, 0.028, 0.472) | 0.174 | 2 | 2 |
| holes | (0, 0, 0.5) | 0.208 | 1 | 2 |
| holes | (0, 0, 0.5) | 0.233 | 1 | 2 |
| holes | (0, 0, 0) | 0.266 | 1 | 4 |
| holes | (0, 0, 0.5) | 0.270 | 1 | 2 |
| holes | (0, 0, 0.5) | 0.294 | 1 | 2 |
| electrons | (0.5, 0.5, 0.5) | 0.000 | 1 | 2 |
| electrons | (0, 0, 0) | 0.013 | 1 | 2 |
| electrons | (0.5, 0, 0) | 0.017 | 1 | 2 |
| electrons | (0, 0.5, 0.5) | 0.049 | 1 | 2 |
| electrons | (0.167, 0, −0.417) | 0.099 | 2 | 2 |
| electrons | (0.5, 0.5, 0) | 0.169 | 1 | 2 |
| electrons | (0.5, 0.5, 0.5) | 0.188 | 1 | 2 |
| electrons | (0, 0, 0.5) | 0.291 | 1 | 2 |

The highest valence band is 0.12 eV wide among the calculated points, and the lowest conduction band 0.03 eV.

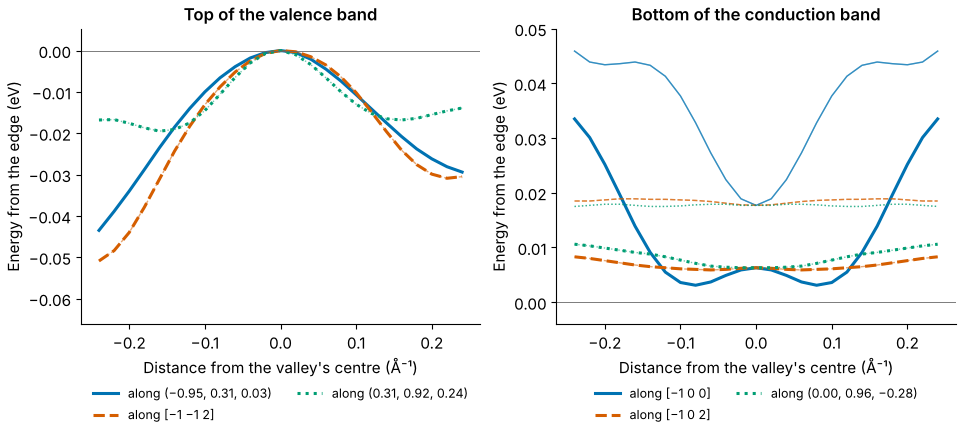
The interpolated bands of Li4Fe2SnBr14 (S27) near each edge, in r²SCAN+U, along the three principal axes of that side's conductivity. Thick lines are the band at the edge, and thin ones any of the next three that come into view. The two panels have their own scales.

The band at the holes' edge, in eV from that edge, through k = (0.017, 0.25, −0.194):

| Distance (Å⁻¹) | Along (−0.95, 0.31, 0.03) | Along [−1 −1 2] | Along (0.31, 0.92, 0.24) |
| --- | --- | --- | --- |
| −0.24 | −0.0435 | −0.0509 | −0.0168 |
| −0.22 | −0.0389 | −0.0484 | −0.0167 |
| −0.20 | −0.0340 | −0.0440 | −0.0176 |
| −0.18 | −0.0288 | −0.0379 | −0.0187 |
| −0.16 | −0.0235 | −0.0311 | −0.0195 |
| −0.14 | −0.0185 | −0.0243 | −0.0191 |
| −0.12 | −0.0140 | −0.0183 | −0.0175 |
| −0.10 | −0.0100 | −0.0131 | −0.0145 |
| −0.08 | −0.0066 | −0.0088 | −0.0106 |
| −0.06 | −0.0039 | −0.0052 | −0.0065 |
| −0.04 | −0.0018 | −0.0025 | −0.0030 |
| −0.02 | −0.0005 | −0.0007 | −0.0007 |
| 0.00 | 0.0000 | 0.0000 | 0.0000 |
| 0.02 | −0.0005 | −0.0003 | −0.0010 |
| 0.04 | −0.0021 | −0.0015 | −0.0034 |
| 0.06 | −0.0045 | −0.0035 | −0.0066 |
| 0.08 | −0.0074 | −0.0064 | −0.0100 |
| 0.10 | −0.0107 | −0.0102 | −0.0130 |
| 0.12 | −0.0141 | −0.0148 | −0.0152 |
| 0.14 | −0.0175 | −0.0196 | −0.0165 |
| 0.16 | −0.0208 | −0.0241 | −0.0168 |
| 0.18 | −0.0238 | −0.0276 | −0.0164 |
| 0.20 | −0.0262 | −0.0299 | −0.0155 |
| 0.22 | −0.0281 | −0.0309 | −0.0146 |
| 0.24 | −0.0294 | −0.0305 | −0.0139 |

Its rise is its mean move away from the gap at ±0.04 Å⁻¹, and a parabola has m/mₑ = 3.81 eV Å² × k² over that rise. These masses are the fitted series' at this one point, and the next section's average over all the warm carriers. A rise that is smaller than the fit's miss of 3.7 meV gives only a rough one.

| Along | Rise (meV) | Mass (mₑ) |
| --- | --- | --- |
| (−0.95, 0.31, 0.03) | 1.95 | 3.1 |
| [−1 −1 2] | 2.00 | 3.0 |
| (0.31, 0.92, 0.24) | 3.20 | 1.9 |

The band at the electrons' edge, in eV from that edge, through k = (0.5, 0.5, 0.5):

| Distance (Å⁻¹) | Along [−1 0 0] | Along [−1 0 2] | Along (0.00, 0.96, −0.28) |
| --- | --- | --- | --- |
| −0.24 | 0.0335 | 0.0083 | 0.0106 |
| −0.22 | 0.0301 | 0.0080 | 0.0103 |
| −0.20 | 0.0252 | 0.0076 | 0.0099 |
| −0.18 | 0.0196 | 0.0072 | 0.0095 |
| −0.16 | 0.0139 | 0.0068 | 0.0091 |
| −0.14 | 0.0091 | 0.0065 | 0.0088 |
| −0.12 | 0.0055 | 0.0063 | 0.0083 |
| −0.10 | 0.0036 | 0.0061 | 0.0077 |
| −0.08 | 0.0031 | 0.0060 | 0.0071 |
| −0.06 | 0.0037 | 0.0059 | 0.0066 |
| −0.04 | 0.0049 | 0.0060 | 0.0064 |
| −0.02 | 0.0059 | 0.0062 | 0.0063 |
| 0.00 | 0.0063 | 0.0063 | 0.0063 |
| 0.02 | 0.0059 | 0.0062 | 0.0063 |
| 0.04 | 0.0049 | 0.0060 | 0.0064 |
| 0.06 | 0.0037 | 0.0059 | 0.0066 |
| 0.08 | 0.0031 | 0.0060 | 0.0071 |
| 0.10 | 0.0036 | 0.0061 | 0.0077 |
| 0.12 | 0.0055 | 0.0063 | 0.0083 |
| 0.14 | 0.0091 | 0.0065 | 0.0088 |
| 0.16 | 0.0139 | 0.0068 | 0.0091 |
| 0.18 | 0.0196 | 0.0072 | 0.0095 |
| 0.20 | 0.0252 | 0.0076 | 0.0099 |
| 0.22 | 0.0301 | 0.0080 | 0.0103 |
| 0.24 | 0.0335 | 0.0083 | 0.0106 |

Its rises and masses are found in the same way.

| Along | Rise (meV) | Mass (mₑ) |
| --- | --- | --- |
| [−1 0 0] | −1.40 | bends towards the gap |
| [−1 0 2] | −0.30 | bends towards the gap |
| (0.00, 0.96, −0.28) | 0.10 | flat |

### Effective masses

The mass that counts for conduction averages over every valley and band that the carriers occupy. With one time τ between collisions, σ = ne²τ/m, so the calculated σ/τ and n give the tensor 1/m without any knowledge of τ.

For holes at 300 K, BoltzTraP2 returned these densities and conductivities, with σ/τ in 10¹⁶ S/(m s):

| Fermi level into the band (eV) | Holes per cm³ | xx | xy | xz | yy | yz | zz |
| --- | --- | --- | --- | --- | --- | --- | --- |
| −0.280 | 1.02×10¹⁶ | 0.0036 | −0.0003 | 0.0000 | 0.0029 | −0.0001 | 0.0030 |
| −0.260 | 2.22×10¹⁶ | 0.0078 | −0.0006 | −0.0001 | 0.0062 | −0.0001 | 0.0066 |
| −0.240 | 4.82×10¹⁶ | 0.0169 | −0.0012 | −0.0002 | 0.0135 | −0.0003 | 0.0143 |
| −0.220 | 1.05×10¹⁷ | 0.0366 | −0.0027 | −0.0004 | 0.0294 | −0.0006 | 0.0310 |
| −0.200 | 2.27×10¹⁷ | 0.0793 | −0.0058 | −0.0009 | 0.0637 | −0.0012 | 0.0673 |
| −0.180 | 4.91×10¹⁷ | 0.1719 | −0.0126 | −0.0019 | 0.1380 | −0.0027 | 0.1458 |
| −0.160 | 1.06×10¹⁸ | 0.3725 | −0.0273 | −0.0042 | 0.2989 | −0.0058 | 0.3158 |
| −0.140 | 2.30×10¹⁸ | 0.8066 | −0.0591 | −0.0091 | 0.6471 | −0.0126 | 0.6836 |
| −0.120 | 4.99×10¹⁸ | 1.7444 | −0.1274 | −0.0196 | 1.3986 | −0.0269 | 1.4773 |
| −0.100 | 1.08×10¹⁹ | 3.7625 | −0.2731 | −0.0418 | 3.0130 | −0.0565 | 3.1815 |
| −0.080 | 2.31×10¹⁹ | 8.0701 | −0.5773 | −0.0876 | 6.4455 | −0.1145 | 6.8005 |
| −0.060 | 4.92×10¹⁹ | 17.1062 | −1.1863 | −0.1764 | 13.5898 | −0.2124 | 14.3119 |

Between those rows, the 1.0×10¹⁷ holes per cm³ of a net doping of 10¹⁷ have this σ/τ, in the same unit:

```
    0.035007    -0.002572    -0.000397
   -0.002572     0.028096    -0.000552
   -0.000397    -0.000552     0.029689
```

Dividing by ne²/mₑ = 0.2818, also in that unit, gives 1/m in 1/mₑ:

```
    0.12423    -0.00913    -0.00141
   -0.00913     0.09971    -0.00196
   -0.00141    -0.00196     0.10536
```

Its principal masses are 7.9 along (0.95, −0.31, −0.03), 9.4 along [−1 −1 2] and 10 along (0.31, 0.92, 0.24). The conductivity mass of grains side by side is their harmonic mean, 9.11 mₑ. The Fermi level lies 0.221 eV from the edge, inside the gap, where one parabolic band of free electrons would hold 4.84×10¹⁵ per cm³. The density-of-states mass is therefore (1.00×10¹⁷/4.84×10¹⁵)^(2/3) = 7.53 mₑ.

With four different tenths of the k-points left out of the fit, though never the two at the edges, the conductivity mass is 9.425, 9.302, 9.670 and 9.343. Its largest change, 0.56 mₑ, is taken as the error from the sampling.

For electrons at 300 K, BoltzTraP2 returned these densities and conductivities, with σ/τ in 10¹⁶ S/(m s):

| Fermi level into the band (eV) | Electrons per cm³ | xx | xy | xz | yy | yz | zz |
| --- | --- | --- | --- | --- | --- | --- | --- |
| −0.306 | 1.01×10¹⁶ | 0.0034 | 0.0000 | 0.0000 | 0.0000 | 0.0000 | 0.0001 |
| −0.286 | 2.19×10¹⁶ | 0.0073 | 0.0000 | 0.0000 | 0.0000 | 0.0001 | 0.0002 |
| −0.266 | 4.75×10¹⁶ | 0.0158 | 0.0000 | 0.0000 | 0.0001 | 0.0001 | 0.0005 |
| −0.246 | 1.03×10¹⁷ | 0.0343 | 0.0001 | 0.0000 | 0.0002 | 0.0002 | 0.0010 |
| −0.226 | 2.23×10¹⁷ | 0.0743 | 0.0002 | 0.0000 | 0.0005 | 0.0005 | 0.0021 |
| −0.206 | 4.84×10¹⁷ | 0.1611 | 0.0004 | −0.0001 | 0.0010 | 0.0012 | 0.0046 |
| −0.186 | 1.05×10¹⁸ | 0.3490 | 0.0009 | −0.0001 | 0.0022 | 0.0025 | 0.0101 |
| −0.166 | 2.27×10¹⁸ | 0.7560 | 0.0020 | −0.0003 | 0.0047 | 0.0055 | 0.0218 |
| −0.146 | 4.92×10¹⁸ | 1.6364 | 0.0044 | −0.0006 | 0.0101 | 0.0118 | 0.0472 |
| −0.126 | 1.06×10¹⁹ | 3.5361 | 0.0094 | −0.0013 | 0.0219 | 0.0255 | 0.1019 |
| −0.106 | 2.30×10¹⁹ | 7.6137 | 0.0202 | −0.0028 | 0.0471 | 0.0548 | 0.2190 |
| −0.086 | 4.93×10¹⁹ | 16.2679 | 0.0429 | −0.0061 | 0.1001 | 0.1168 | 0.4665 |

Between those rows, the 1.0×10¹⁷ electrons per cm³ of a net doping of 10¹⁷ have this σ/τ, in the same unit:

```
    0.033286     0.000089    -0.000012
    0.000089     0.000206     0.000240
   -0.000012     0.000240     0.000960
```

Dividing by ne²/mₑ = 0.2818, also in that unit, gives 1/m in 1/mₑ:

```
    0.11812     0.00032    -0.00004
    0.00032     0.00073     0.00085
   -0.00004     0.00085     0.00341
```

Its principal masses are 8.5 along [1 0 0], over 30 along [−1 0 2] and over 30 along (0.00, 0.96, −0.28). The conductivity mass of grains side by side is their harmonic mean, 24.5 mₑ. The Fermi level lies 0.246 eV from the edge, inside the gap, where one parabolic band of free electrons would hold 1.82×10¹⁵ per cm³. The density-of-states mass is therefore (1.00×10¹⁷/1.82×10¹⁵)^(2/3) = 14.5 mₑ.

With four different tenths of the k-points left out of the fit, though never the two at the edges, the conductivity mass is 25.53, 25.42, 25.27 and 25.23. Its largest change, 0.99 mₑ, is taken as the error from the sampling. BoltzTraP2's four fits and sums, for both carriers, took 29 s on 4 CPUs (AMD EPYC).

Hotter carriers reach further from the edge, where a band is no longer a parabola and other valleys begin:

| Carriers | T (K) | Lightest | Middle | Heaviest | Conductivity mass | Density-of-states mass |
| --- | --- | --- | --- | --- | --- | --- |
| holes | 300 | 7.86 | 9.44 | 10.4 | 9.11 | 7.53 |
| holes | 600 | 12.8 | 16.2 | 18.0 | 15.3 | 7.42 |
| holes | 900 | 18.9 | 23.7 | 27.9 | 22.9 | 7.39 |
| electrons | 300 | 8.47 | over 30 | over 30 | 24.5 | 14.5 |
| electrons | 600 | 13.7 | over 30 | over 30 | over 30 | 11.0 |
| electrons | 900 | 19.1 | over 30 | over 30 | over 30 | 9.26 |

### The undoped crystal

A band holds carriers as N = 2(m kT/2πħ²)^(3/2) levels at its edge would, with m the density-of-states mass above. Heat then excites nᵢ = √(N_c N_v) exp(−E_g/2kT) of each kind. The gap is 1.886 eV, as these bands have it, and is kept at its value for atoms at rest.

| T (K) | N_c (per cm³) | N_v (per cm³) | E_g/2kT | nᵢ (per cm³) | Fermi level above the valence top (eV) |
| --- | --- | --- | --- | --- | --- |
| 300 | 1.38×10²¹ | 5.19×10²⁰ | 36.47 | 1.23×10⁵ | 0.930 |
| 600 | 2.60×10²¹ | 1.43×10²¹ | 18.24 | 2.33×10¹³ | 0.927 |
| 900 | 3.67×10²¹ | 2.62×10²¹ | 12.16 | 1.63×10¹⁶ | 0.930 |

### Limits

A mass's error bar is its largest change when a tenth of the k-points is left out of the fit. That covers the sampling alone, and not the functional or the model. Spin–orbit coupling is left out of S27, though heavy elements make up much of a band edge in the run that relaxed the cell, so that side's mass is uncertain. Any open shell's filling is the one in which the run settled, and wasn't compared with others. No Boltzmann mobility is given. Moments that heat has disordered would scatter the carriers and change their bands, which this calculation leaves out. Whether the crystal can be doped is a question for its defects.

## Thermoelectric transport in Li4Fe2SnBr14 (S27)

The bands are VASP's, in r²SCAN, with a Hubbard U where the polymorph has one.

The values are those of state S27, which stands for the polymorph. The bands, and any rates of scattering, are those of the calculation of the carriers.

### From the bands alone

The Seebeck coefficient S is the mean entropy that a carrier takes with it, over its charge. It depends on how the time between collisions changes with energy, and not on its size, so with few carriers, all of one kind, the bands nearly settle it. Rigid bands are filled to each doping. Two simple models show how much it hangs on the scattering: one time for all carriers, and a rate in proportion to the density of states, as sound waves give. σ/τ is the conductivity for each second of that one time. A mean S is tr(σS)/tr σ, in which each direction counts by its conductivity, so off-diagonal terms can put it outside the three entries shown. The second model's rate can turn the sign of S, which is that model's doing and no prediction. Where heat excites about as many carriers as the doping gives, electrons and holes cancel in S, which then hangs on the gap and on the ratio of their times.

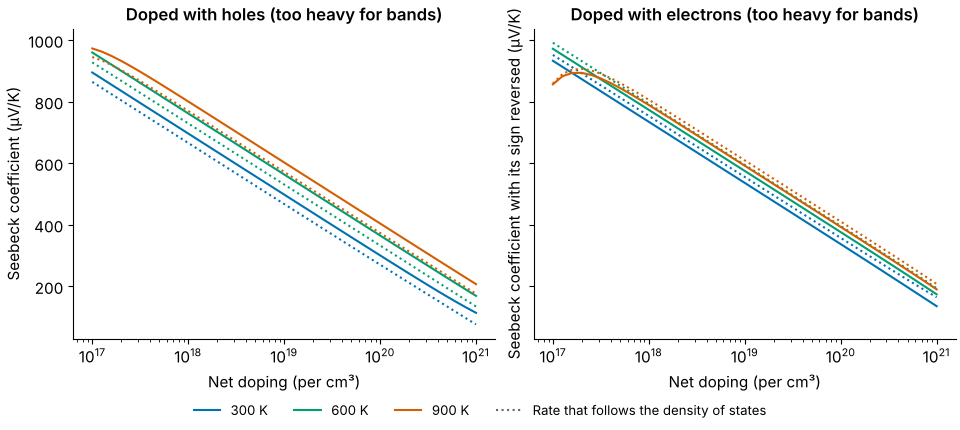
The Seebeck coefficient of Li4Fe2SnBr14 (S27) from its bands alone, for grains side by side. Solid lines give every carrier the same time between collisions, and dotted ones a rate of scattering in proportion to the density of states. Where the carriers are too heavy for bands, the values are only formal.

With holes, which are too heavy for band transport, so that these are formal values, BoltzTraP2's sums give the following, with S in μV/K:

| T (K) | Net doping per cm³ | Fermi level into the band (eV) | S xx | S yy | S zz | Mean S | Mean S in the second model | σ/τ (S/(m s)) |
| --- | --- | --- | --- | --- | --- | --- | --- | --- |
| 300 | 10¹⁷ | −0.221 | +909 | +897 | +879 | +895 | +865 | 3.09×10¹⁴ |
| 300 | 3×10¹⁷ | −0.193 | +815 | +802 | +784 | +801 | +770 | 9.28×10¹⁴ |
| 300 | 10¹⁸ | −0.162 | +711 | +699 | +681 | +697 | +666 | 3.09×10¹⁵ |
| 300 | 3×10¹⁸ | −0.133 | +616 | +604 | +586 | +602 | +572 | 9.27×10¹⁵ |
| 300 | 10¹⁹ | −0.102 | +513 | +501 | +482 | +499 | +468 | 3.08×10¹⁶ |
| 300 | 3×10¹⁹ | −0.073 | +418 | +406 | +388 | +404 | +374 | 9.20×10¹⁶ |
| 300 | 10²⁰ | −0.041 | +314 | +304 | +284 | +301 | +271 | 3.00×10¹⁷ |
| 300 | 3×10²⁰ | −0.009 | +219 | +214 | +191 | +208 | +178 | 8.51×10¹⁷ |
| 300 | 10²¹ | +0.036 | +117 | +123 | +100 | +114 | +76 | 2.36×10¹⁸ |
| 600 | 10¹⁷ | −0.495 | +963 | +965 | +951 | +960 | +928 | 1.84×10¹⁴ |
| 600 | 3×10¹⁷ | −0.438 | +869 | +870 | +857 | +866 | +833 | 5.51×10¹⁴ |
| 600 | 10¹⁸ | −0.376 | +765 | +766 | +753 | +762 | +730 | 1.84×10¹⁵ |
| 600 | 3×10¹⁸ | −0.319 | +671 | +672 | +658 | +667 | +635 | 5.51×10¹⁵ |
| 600 | 10¹⁹ | −0.257 | +567 | +568 | +555 | +564 | +531 | 1.83×10¹⁶ |
| 600 | 3×10¹⁹ | −0.200 | +472 | +473 | +460 | +469 | +437 | 5.48×10¹⁶ |
| 600 | 10²⁰ | −0.136 | +368 | +370 | +357 | +366 | +333 | 1.81×10¹⁷ |
| 600 | 3×10²⁰ | −0.077 | +274 | +276 | +263 | +271 | +238 | 5.23×10¹⁷ |
| 600 | 10²¹ | −0.006 | +170 | +173 | +163 | +169 | +135 | 1.55×10¹⁸ |
| 900 | 10¹⁷ | −0.787 | +942 | +997 | +992 | +973 | +945 | 1.27×10¹⁴ |
| 900 | 3×10¹⁷ | −0.704 | +900 | +904 | +902 | +902 | +871 | 3.71×10¹⁴ |
| 900 | 10¹⁸ | −0.610 | +802 | +801 | +799 | +801 | +770 | 1.23×10¹⁵ |
| 900 | 3×10¹⁸ | −0.525 | +708 | +706 | +704 | +707 | +676 | 3.69×10¹⁵ |
| 900 | 10¹⁹ | −0.432 | +605 | +603 | +600 | +603 | +572 | 1.23×10¹⁶ |
| 900 | 3×10¹⁹ | −0.346 | +510 | +508 | +506 | +508 | +478 | 3.68×10¹⁶ |
| 900 | 10²⁰ | −0.252 | +406 | +404 | +402 | +405 | +374 | 1.22×10¹⁷ |
| 900 | 3×10²⁰ | −0.165 | +312 | +310 | +308 | +310 | +279 | 3.56×10¹⁷ |
| 900 | 10²¹ | −0.064 | +209 | +206 | +207 | +207 | +176 | 1.09×10¹⁸ |

With four different tenths of the k-points left out of the fit, the mean S at 300 K and 10¹⁹ holes per cm³ is +498.7, +496.3, +498.6 and +497.9.

With electrons, which are too heavy for band transport, so that these are formal values, BoltzTraP2's sums give the following, with S in μV/K:

| T (K) | Net doping per cm³ | Fermi level into the band (eV) | S xx | S yy | S zz | Mean S | Mean S in the second model | σ/τ (S/(m s)) |
| --- | --- | --- | --- | --- | --- | --- | --- | --- |
| 300 | 10¹⁷ | −0.246 | −934 | −907 | −917 | −933 | −952 | 1.15×10¹⁴ |
| 300 | 3×10¹⁷ | −0.218 | −839 | −812 | −822 | −839 | −858 | 3.45×10¹⁴ |
| 300 | 10¹⁸ | −0.187 | −735 | −708 | −719 | −735 | −754 | 1.15×10¹⁵ |
| 300 | 3×10¹⁸ | −0.158 | −641 | −614 | −624 | −640 | −659 | 3.44×10¹⁵ |
| 300 | 10¹⁹ | −0.127 | −537 | −510 | −520 | −536 | −556 | 1.15×10¹⁶ |
| 300 | 3×10¹⁹ | −0.099 | −442 | −415 | −426 | −442 | −461 | 3.42×10¹⁶ |
| 300 | 10²⁰ | −0.067 | −338 | −311 | −322 | −337 | −358 | 1.13×10¹⁷ |
| 300 | 3×10²⁰ | −0.037 | −242 | −216 | −227 | −242 | −264 | 3.24×10¹⁷ |
| 300 | 10²¹ | +0.002 | −136 | −112 | −126 | −136 | −165 | 9.33×10¹⁷ |
| 600 | 10¹⁷ | −0.526 | −972 | −959 | −965 | −972 | −992 | 7.06×10¹³ |
| 600 | 3×10¹⁷ | −0.469 | −878 | −864 | −871 | −877 | −897 | 2.12×10¹⁴ |
| 600 | 10¹⁸ | −0.407 | −774 | −761 | −767 | −774 | −793 | 7.06×10¹⁴ |
| 600 | 3×10¹⁸ | −0.350 | −679 | −667 | −673 | −679 | −699 | 2.12×10¹⁵ |
| 600 | 10¹⁹ | −0.287 | −575 | −563 | −569 | −575 | −595 | 7.05×10¹⁵ |
| 600 | 3×10¹⁹ | −0.230 | −481 | −469 | −475 | −480 | −500 | 2.11×10¹⁶ |
| 600 | 10²⁰ | −0.167 | −377 | −365 | −371 | −376 | −396 | 6.97×10¹⁶ |
| 600 | 3×10²⁰ | −0.108 | −281 | −270 | −276 | −281 | −301 | 2.04×10¹⁷ |
| 600 | 10²¹ | −0.038 | −174 | −166 | −171 | −174 | −194 | 6.20×10¹⁷ |
| 900 | 10¹⁷ | −0.813 | −931 | +899 | −57 | −857 | −859 | 5.52×10¹³ |
| 900 | 3×10¹⁷ | −0.730 | −887 | −67 | −718 | −879 | −894 | 1.54×10¹⁴ |
| 900 | 10¹⁸ | −0.637 | −790 | −712 | −787 | −789 | −806 | 5.09×10¹⁴ |
| 900 | 3×10¹⁸ | −0.551 | −696 | −715 | −710 | −696 | −713 | 1.52×10¹⁵ |
| 900 | 10¹⁹ | −0.458 | −592 | −618 | −607 | −592 | −610 | 5.08×10¹⁵ |
| 900 | 3×10¹⁹ | −0.373 | −497 | −523 | −513 | −497 | −515 | 1.52×10¹⁶ |
| 900 | 10²⁰ | −0.278 | −393 | −420 | −409 | −393 | −411 | 5.03×10¹⁶ |
| 900 | 3×10²⁰ | −0.191 | −297 | −326 | −315 | −298 | −315 | 1.48×10¹⁷ |
| 900 | 10²¹ | −0.089 | −190 | −227 | −212 | −190 | −208 | 4.56×10¹⁷ |

With four different tenths of the k-points left out of the fit, the mean S at 300 K and 10¹⁹ electrons per cm³ is −535.4, −535.6, −534.6 and −535.7.

### Limits

The error bar on a Seebeck coefficient from the bands alone is its largest change when a tenth of the k-points is left out of the fit. That covers the sampling alone, and not the functional or the model. Spin–orbit coupling is left out of S27, though heavy elements make up much of a band edge in the run that relaxed the cell, so that side's mass is uncertain. U − J is 2.2 eV on Fe d, as fixed by matching HSE06's moment in this compound. The moments were started opposed, as in the lowest of the calculated orders that fit this cell, and the cell ended with 0.0 μB. That state is kept at every temperature. Any open shell's filling is the one in which the run settled, and wasn't compared with others. No power factor is given. Moments that heat has disordered would scatter the carriers and change their bands, which this calculation leaves out. The holes are so heavy that they may hop, and the Seebeck coefficient of a band then doesn't apply. The electrons are so heavy that they may hop, and the Seebeck coefficient of a band then doesn't apply. The bands are taken as rigid, and as they are at 0 K. Whether the crystal can be doped so far, or survives these temperatures, isn't decided here.
